# Simulated properties of Ge2Bi3Sb3F32, polymorph S8

The nominal charges in Ge2Bi3Sb3F32 are Ge +4, Bi +3, Sb +5 and F -1. A structure search gave the polymorphs and their orderings their names. “The learned potential” is the interatomic potential of that search. These logs supplement a report on the compound, whose other calculations supply the inputs that aren't derived here.

S8, an ordered state, as relaxed in r²SCAN+rVV10 with no U, in fractional coordinates:
P1; a 8.397, b 9.161, c 9.312, α 75.6, β 71.5, γ 66.3
Ge 0.732 0.388 0.187
Ge 0.691 0.082 0.691
Bi 0.536 0.490 0.610
Bi 0.867 0.996 0.326
Bi 0.645 0.653 0.880
Sb 0.418 0.932 0.281
Sb 0.112 0.754 0.933
Sb 0.053 0.486 0.511
F 0.858 0.392 0.992
F 0.980 0.915 0.068
F 0.480 0.247 0.739
F 0.329 0.764 0.957
F 0.017 0.695 0.389
F 0.190 0.936 0.268
F 0.261 0.586 0.806
F 0.254 0.504 0.548
F 0.825 0.511 0.483
F 0.589 0.390 0.377
F 0.911 0.608 0.681
F 0.634 0.439 0.818
F 0.921 0.233 0.265
F 0.782 0.549 0.203
F 0.396 0.128 0.156
F 0.902 0.737 0.912
F 0.547 0.712 0.670
F 0.535 0.512 0.115
F 0.898 0.944 0.583
F 0.656 0.899 0.298
F 0.528 0.829 0.103
F 0.762 0.064 0.850
F 0.310 0.026 0.460
F 0.777 0.243 0.587
F 0.120 0.595 0.102
F 0.622 0.094 0.510
F 0.186 0.379 0.343
F 0.593 0.931 0.773
F 0.444 0.725 0.401
F 0.063 0.300 0.650
F 0.127 0.906 0.761
F 0.696 0.202 0.182
Ge has 6 F at 1.72–1.91 Å; Bi has 8 or 9 F at 2.21–2.64 Å (uncounted ones from 2.69); Sb has 6 F at 1.85–1.95 Å.
By those neighbours, no two Ge share an anion; the Bi polyhedra share edges with one another and form isolated groups; no two Sb share an anion. All the bonds between cations and anions together form a three-dimensional network.

A calculation below may use another cell or other axes, or relax the structure again.

## Thermal expansion and heat capacity of polymorph S8

The phonons here are calculated in the learned interatomic potential that was used for the structure search.

A harmonic crystal doesn't expand. A real one does because its frequencies change with strain, so that straining it can lower the phonons' free energy at the cost of some elastic energy. Two routes are taken. The first expands to first order about the static structure, which gives every direction. The second finds the least of the free energy over several volumes, which also gives the bulk modulus against temperature, but it keeps the static shape of the cell at each volume. Neither includes the change of frequency that the phonons' own amplitudes bring.

### Polymorph S8

The structure (P1, 40 atoms) was taken from DFT and relaxed again in the learned potential, since phonons need a structure at rest in the forces that are used. Its volume went from 15.397 to 15.485 Å³ per atom, a change of 0.6%, and the furthest that an atom moved within the cell was 0.081 Å. The conventional cell is then a = 8.397, b = 9.184 and c = 9.320 Å, with α = 75.8°, β = 71.8° and γ = 66.3°.

The force constants come from moving each of the 40 atoms of the primitive cell by ±0.02 Å along three axes, in a supercell of 2840 atoms whose shortest repeat is 37.6 Å. On a mesh of 8×8×6 wave vectors, which avoids Γ, the frequencies reach 22.86 THz and average 9.06 THz. The lowest is 0.08 THz, so none on this mesh is imaginary.

The softest interpolated modes were calculated again in supercells that hold their wave vectors, which are given in the conventional cell's reciprocal axes.

| q | Atoms in the supercell | Lowest mode as interpolated (THz) | Calculated directly (THz) |
| --- | --- | --- | --- |
| (−1/6, −1/6, −1/18) | 720 | 0.10i | 0.32 |
| (0, 1/8, 1/8) | 320 | 0.24i | 0.25 |

The mesh's modes are spread as follows, per atom of the crystal. Each mode is divided among the elements by their shares of its kinetic energy.

| Frequency (THz) | All | F | Ge | Sb | Bi |
| --- | --- | --- | --- | --- | --- |
| 0.00 to 0.76 | 0.0243 | 0.0090 | 0.0018 | 0.0051 | 0.0085 |
| 0.76 to 1.52 | 0.1686 | 0.0810 | 0.0129 | 0.0365 | 0.0382 |
| 1.52 to 2.29 | 0.2267 | 0.1327 | 0.0156 | 0.0318 | 0.0466 |
| 2.29 to 3.05 | 0.2044 | 0.1284 | 0.0089 | 0.0215 | 0.0457 |
| 3.05 to 3.81 | 0.1664 | 0.1240 | 0.0066 | 0.0146 | 0.0212 |
| 3.81 to 4.57 | 0.1319 | 0.0919 | 0.0074 | 0.0034 | 0.0293 |
| 4.57 to 5.34 | 0.1034 | 0.0788 | 0.0074 | 0.0012 | 0.0161 |
| 5.34 to 6.10 | 0.1762 | 0.1665 | 0.0022 | 0.0022 | 0.0053 |
| 6.10 to 6.86 | 0.1120 | 0.1082 | 0.0016 | 0.0010 | 0.0012 |
| 6.86 to 7.62 | 0.0611 | 0.0577 | 0.0018 | 0.0009 | 0.0007 |
| 7.62 to 8.38 | 0.1997 | 0.1738 | 0.0034 | 0.0217 | 0.0009 |
| 8.38 to 9.15 | 0.2251 | 0.1918 | 0.0057 | 0.0255 | 0.0021 |
| 9.15 to 9.91 | 0.1456 | 0.1234 | 0.0085 | 0.0119 | 0.0017 |
| 9.91 to 10.67 | 0.1033 | 0.0896 | 0.0102 | 0.0012 | 0.0022 |
| 10.67 to 11.43 | 0.0513 | 0.0423 | 0.0079 | 0.0002 | 0.0008 |
| 11.43 to 12.19 | 0.0893 | 0.0818 | 0.0065 | 0.0002 | 0.0009 |
| 12.19 to 12.96 | 0.0624 | 0.0576 | 0.0033 | 0.0001 | 0.0013 |
| 12.96 to 13.72 | 0.0483 | 0.0456 | 0.0013 | 0.0001 | 0.0013 |
| 14.48 to 15.24 | 0.0750 | 0.0734 | 0.0008 | 0.0006 | 0.0002 |
| 15.24 to 16.01 | 0.0272 | 0.0265 | 0.0001 | 0.0006 | 0.0000 |
| 16.01 to 16.77 | 0.0478 | 0.0450 | 0.0009 | 0.0018 | 0.0001 |
| 16.77 to 17.53 | 0.0995 | 0.0872 | 0.0080 | 0.0042 | 0.0002 |
| 17.53 to 18.29 | 0.0505 | 0.0446 | 0.0025 | 0.0033 | 0.0001 |
| 18.29 to 19.05 | 0.0844 | 0.0732 | 0.0069 | 0.0042 | 0.0001 |
| 19.05 to 19.82 | 0.0747 | 0.0656 | 0.0038 | 0.0053 | 0.0001 |
| 19.82 to 20.58 | 0.0409 | 0.0335 | 0.0041 | 0.0032 | 0.0001 |
| 20.58 to 21.34 | 0.0348 | 0.0331 | 0.0010 | 0.0007 | 0.0000 |
| 21.34 to 22.10 | 0.1148 | 0.0944 | 0.0042 | 0.0162 | 0.0000 |
| 22.10 to 22.87 | 0.0504 | 0.0396 | 0.0048 | 0.0060 | 0.0000 |

#### Heat capacity and entropy

With x = hν/kT, a mode adds k·x²eˣ/(eˣ − 1)² to the heat capacity, k[x/(eˣ − 1) − ln(1 − e⁻ˣ)] to the entropy, and hν/2 + kT ln(1 − e⁻ˣ) to the free energy. These are averaged over the mesh, and given per atom. The mean square frequency is 121.35 THz², which corresponds to a Debye temperature of (h/k)·√(5⟨ν²⟩/3) = 683 K.

| T (K) | Free energy (meV) | Energy (meV) | Entropy (k) | Cv (k) | Cv (J/(g K)) |
| --- | --- | --- | --- | --- | --- |
| 0 | 56.20 | 56.20 | 0.0000 | 0.0000 | 0.0000 |
| 30 | 56.05 | 56.53 | 0.1834 | 0.3455 | 0.0658 |
| 40 | 55.84 | 56.89 | 0.3045 | 0.5014 | 0.0955 |
| 50 | 55.53 | 57.39 | 0.4321 | 0.6461 | 0.1231 |
| 75 | 54.25 | 59.14 | 0.7576 | 0.9747 | 0.1857 |
| 100 | 52.27 | 61.56 | 1.0783 | 1.2617 | 0.2404 |
| 125 | 49.61 | 64.55 | 1.3869 | 1.5066 | 0.2871 |
| 150 | 46.30 | 68.02 | 1.6804 | 1.7138 | 0.3265 |
| 200 | 37.88 | 76.14 | 2.2203 | 2.0370 | 0.3881 |
| 250 | 27.25 | 85.44 | 2.7011 | 2.2675 | 0.4321 |
| 300 | 14.67 | 95.59 | 3.1299 | 2.4322 | 0.4634 |
| 350 | 0.35 | 106.34 | 3.5142 | 2.5510 | 0.4861 |
| 400 | −15.55 | 117.53 | 3.8609 | 2.6383 | 0.5027 |
| 450 | −32.88 | 129.04 | 4.1755 | 2.7035 | 0.5151 |
| 500 | −51.50 | 140.80 | 4.4631 | 2.7532 | 0.5246 |
| 600 | −92.21 | 164.85 | 4.9716 | 2.8222 | 0.5378 |
| 700 | −136.98 | 189.37 | 5.4102 | 2.8664 | 0.5462 |
| 800 | −185.30 | 214.21 | 5.7950 | 2.8961 | 0.5518 |
| 900 | −236.74 | 239.26 | 6.1374 | 2.9170 | 0.5558 |
| 1000 | −290.97 | 264.46 | 6.4456 | 2.9322 | 0.5587 |

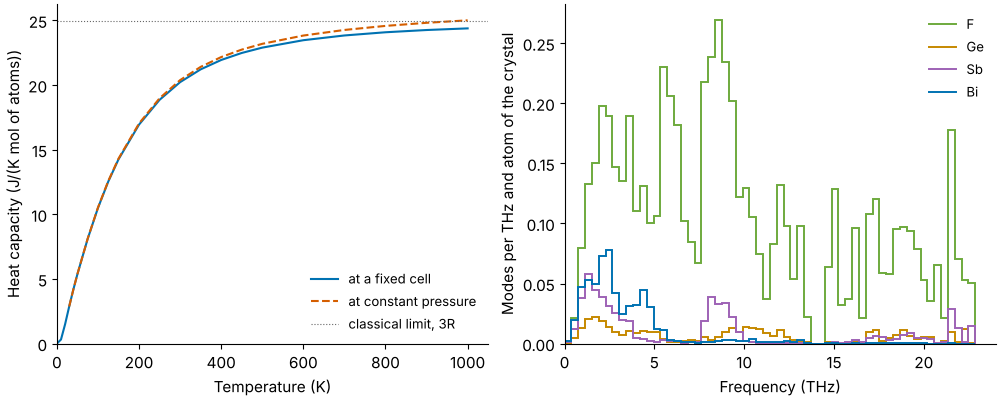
The lattice's heat capacity in S8 (left), and the density of the phonons from which it comes, divided among the elements by their shares of each mode's kinetic energy (right).

#### Stiffness

The cell was strained by ±0.6% in each of the six Voigt directions, with shears as engineering strains, and its atoms were relaxed each time. x, y and z are the Cartesian axes in which the conventional cell's unit vectors are a = (1.000, 0.000, 0.000), b = (0.402, 0.916, 0.000), c = (0.312, 0.132, 0.941). Stresses are in GPa, and positive in tension.

| Strain | xx | yy | zz | yz | xz | xy | Energy (meV/atom) | Largest shift (Å) |
| --- | --- | --- | --- | --- | --- | --- | --- | --- |
| +xx | 0.345 | 0.074 | 0.063 | 0.004 | 0.009 | 0.001 | 0.102 | 0.023 |
| −xx | −0.372 | −0.076 | −0.065 | −0.004 | −0.009 | −0.004 | 0.107 | 0.026 |
| +yy | 0.075 | 0.280 | 0.103 | −0.019 | 0.009 | 0.008 | 0.084 | 0.027 |
| −yy | −0.075 | −0.297 | −0.109 | 0.021 | −0.008 | −0.008 | 0.087 | 0.028 |
| +zz | 0.063 | 0.104 | 0.262 | 0.018 | 0.029 | −0.001 | 0.077 | 0.034 |
| −zz | −0.065 | −0.108 | −0.270 | −0.020 | −0.030 | 0.001 | 0.078 | 0.035 |
| +yz | 0.004 | −0.021 | 0.018 | 0.093 | −0.001 | −0.002 | 0.029 | 0.016 |
| −yz | −0.004 | 0.019 | −0.020 | −0.092 | 0.001 | 0.001 | 0.028 | 0.016 |
| +xz | 0.008 | 0.009 | 0.030 | −0.001 | 0.047 | 0.006 | 0.015 | 0.028 |
| −xz | −0.010 | −0.008 | −0.029 | 0.002 | −0.046 | −0.008 | 0.015 | 0.028 |
| +xy | 0.003 | 0.009 | −0.001 | −0.001 | 0.007 | 0.039 | 0.013 | 0.029 |
| −xy | −0.002 | −0.008 | 0.001 | 0.002 | −0.007 | −0.043 | 0.014 | 0.026 |

Each column of the stiffness is the difference between two such stresses over 0.012. So C₁₁ = (0.345 − (−0.372))/0.012 = 59.8 GPa. Making the matrix symmetric and giving it the relaxed structure's symmetry changes no entry by more than 0.1 GPa.

| C (GPa) | xx | yy | zz | yz | xz | xy |
| --- | --- | --- | --- | --- | --- | --- |
| xx | 59.8 | 12.5 | 10.7 | 0.7 | 1.5 | 0.4 |
| yy | 12.5 | 48.1 | 17.7 | −3.3 | 1.4 | 1.4 |
| zz | 10.7 | 17.7 | 44.3 | 3.2 | 4.9 | −0.1 |
| yz | 0.7 | −3.3 | 3.2 | 15.4 | −0.2 | −0.2 |
| xz | 1.5 | 1.4 | 4.9 | −0.2 | 7.7 | 1.2 |
| xy | 0.4 | 1.4 | −0.1 | −0.2 | 1.2 | 6.8 |

Its least eigenvalue is 5.7 GPa, so it resists every strain. Its inverse is the compliance S, and one over the sum of S's upper left nine entries is the static bulk modulus under even pressure, 24.8 GPa.

#### Grüneisen parameters

The force constants were calculated again in each of the twelve strained cells. A mode with eigenvector e and angular frequency ω then has γᵢ = −⟨e|∂D/∂εᵢ|e⟩/(2ω²) = −∂ln ω/∂εᵢ, where D is the dynamical matrix, and its volume parameter is the mean of γ along x, y and z. The optical modes at Γ are these. Modes within 0.005 THz share their mean. No separate long-range electric term is added to the phonons, so the splitting of longitudinal from transverse optical modes is missing at Γ and rough near it.

| Mode | THz | Mostly | γ xx | γ yy | γ zz | γ volume |
| --- | --- | --- | --- | --- | --- | --- |
| 4 | 0.93 | F 58% | −2.21 | −2.85 | −3.36 | −2.81 |
| 5 | 1.05 | F 41% | 2.69 | −1.44 | −0.35 | 0.30 |
| 6 | 1.22 | F 60% | 0.93 | −0.11 | 0.29 | 0.37 |
| 7 | 1.39 | F 63% | −1.06 | 1.08 | −1.09 | −0.36 |
| 8 | 1.43 | F 57% | 0.04 | 0.24 | −0.48 | −0.07 |
| 9 | 1.54 | F 52% | 0.11 | 3.94 | 3.60 | 2.55 |
| 10 | 1.68 | F 46% | 0.56 | 1.94 | 1.62 | 1.37 |
| 11 | 1.80 | F 59% | 0.63 | 3.81 | 1.42 | 1.95 |
| 12 | 1.87 | F 62% | 1.32 | 1.11 | 0.99 | 1.14 |
| 13 | 2.02 | F 69% | −0.61 | 0.17 | 0.14 | −0.10 |
| 14 | 2.10 | F 49% | 0.73 | 3.36 | 1.55 | 1.88 |
| 15 | 2.12 | F 51% | 2.53 | 1.54 | 1.48 | 1.85 |
| 16 | 2.20 | F 45% | 1.23 | 0.92 | 0.66 | 0.94 |
| 17 | 2.25 | F 60% | 1.39 | 1.11 | −0.43 | 0.69 |
| 18 | 2.31 | F 69% | 1.02 | 2.20 | 0.81 | 1.34 |
| 19 | 2.38 | F 45% | 2.52 | 2.28 | 1.39 | 2.07 |
| 20 | 2.47 | F 83% | 0.52 | 1.30 | −0.63 | 0.40 |
| 21 | 2.56 | F 68% | 1.28 | 2.28 | 1.50 | 1.69 |
| 22 | 2.64 | Bi 43% | 0.22 | 1.36 | 1.33 | 0.97 |
| 23 | 2.69 | F 61% | 2.14 | 1.07 | 1.45 | 1.55 |
| 24 | 2.92 | F 72% | 0.74 | 1.90 | 1.22 | 1.29 |
| 25 | 2.94 | F 75% | 0.78 | 0.41 | 0.55 | 0.58 |
| 26 | 3.13 | F 59% | 0.66 | 1.04 | 1.85 | 1.18 |
| 27 | 3.22 | F 80% | 2.37 | 0.82 | 1.12 | 1.44 |
| 28 | 3.33 | F 72% | 1.70 | 0.95 | 0.96 | 1.21 |
| 29 | 3.44 | F 80% | 0.52 | 0.75 | 0.83 | 0.70 |
| 30 | 3.55 | F 80% | 0.37 | 0.27 | 0.18 | 0.27 |
| 31 | 3.57 | F 80% | 0.99 | 0.26 | 0.78 | 0.68 |
| 32 | 3.73 | F 77% | 0.96 | 1.79 | 1.15 | 1.30 |
| 33 | 3.87 | F 87% | 2.01 | 0.81 | 1.78 | 1.53 |
| 34 | 4.06 | F 58% | 0.18 | 0.78 | 0.19 | 0.38 |
| 35 | 4.18 | F 76% | 0.53 | 3.08 | 1.47 | 1.69 |
| 36 | 4.42 | F 93% | 0.10 | 0.09 | 0.76 | 0.32 |
| 37 | 4.47 | Bi 81% | 0.49 | 0.55 | 0.74 | 0.59 |
| 38 | 4.58 | F 71% | 0.04 | 0.87 | 0.48 | 0.46 |
| 39 | 4.92 | F 83% | −0.09 | 0.20 | 0.00 | 0.04 |
| 40 | 4.96 | F 93% | 0.37 | 0.26 | 0.05 | 0.23 |
| 41 | 5.09 | F 79% | 0.19 | 0.93 | 0.53 | 0.55 |
| 42 | 5.37 | F 95% | 0.27 | 0.08 | 0.16 | 0.17 |
| 43 | 5.43 | F 95% | −0.17 | −0.08 | 0.38 | 0.04 |
| 44 | 5.54 | F 93% | 0.64 | 0.21 | 0.22 | 0.36 |
| 45 | 5.74 | F 97% | −0.09 | 0.65 | 0.31 | 0.29 |
| 46 | 5.84 | F 97% | 0.43 | 0.04 | 0.35 | 0.27 |
| 47 | 5.87 | F 95% | 0.52 | 0.06 | 0.28 | 0.29 |
| 48 | 6.07 | F 99% | 0.33 | 0.51 | 0.37 | 0.40 |
| 49 | 6.11 | F 97% | 0.38 | 0.15 | 0.26 | 0.26 |
| 50 | 6.27 | F 97% | 0.16 | 0.45 | 0.21 | 0.27 |
| 51 | 6.44 | F 97% | 0.53 | 0.47 | 0.62 | 0.54 |
| 52 | 6.66 | F 97% | 0.24 | 0.58 | 0.83 | 0.55 |
| 53 | 6.83 | F 95% | 0.47 | 0.67 | 0.43 | 0.52 |
| 54 | 7.20 | F 97% | 0.51 | 0.92 | 0.73 | 0.72 |
| 55 | 7.31 | F 92% | 0.24 | 0.84 | 0.31 | 0.46 |
| 56 | 7.73 | F 91% | 0.02 | 0.13 | 0.20 | 0.12 |
| 57 | 7.78 | F 89% | −0.05 | 0.02 | 0.09 | 0.02 |
| 58 | 7.92 | F 96% | 0.04 | 0.18 | −0.01 | 0.07 |
| 59 | 7.96 | F 84% | −0.08 | −0.01 | 0.03 | −0.02 |
| 60 | 8.01 | F 82% | 0.00 | 0.03 | 0.09 | 0.04 |
| 61 | 8.13 | F 80% | −0.10 | −0.01 | −0.03 | −0.05 |
| 62 | 8.25 | F 92% | 0.16 | −0.01 | 0.08 | 0.08 |
| 63 | 8.38 | F 85% | 0.03 | 0.24 | −0.11 | 0.06 |
| 64 | 8.41 | F 88% | 0.12 | 0.29 | 0.10 | 0.17 |
| 65 | 8.44 | F 71% | 0.16 | −0.01 | −0.05 | 0.03 |
| 66 | 8.52 | F 88% | 0.14 | 0.06 | 0.18 | 0.13 |
| 67 | 8.58 | F 91% | 0.22 | 0.31 | 0.10 | 0.21 |
| 68 | 8.69 | F 88% | 0.05 | 0.30 | 0.16 | 0.17 |
| 69 | 8.81 | F 82% | 0.11 | 0.17 | 0.18 | 0.15 |
| 70 | 8.89 | F 78% | 0.41 | 0.26 | 0.01 | 0.23 |
| 71 | 8.90 | F 85% | 0.41 | 0.55 | −0.02 | 0.31 |
| 72 | 9.07 | F 82% | 0.31 | 0.14 | 0.07 | 0.17 |
| 73 | 9.19 | F 92% | 0.12 | 0.24 | 0.22 | 0.19 |
| 74 | 9.29 | F 86% | 0.17 | 0.18 | −0.15 | 0.07 |
| 75 | 9.37 | F 78% | 0.58 | 0.12 | 0.09 | 0.26 |
| 76 | 9.47 | F 83% | 0.27 | 0.15 | 0.28 | 0.23 |
| 77 | 9.70 | F 83% | 0.15 | 0.07 | 0.34 | 0.18 |
| 78 | 9.79 | F 90% | 0.51 | 0.75 | 0.48 | 0.58 |
| 79 | 9.88 | F 86% | 0.43 | 0.62 | 0.41 | 0.49 |
| 80 | 10.09 | F 89% | 0.33 | 0.01 | 0.36 | 0.23 |
| 81 | 10.28 | F 82% | 0.26 | 0.47 | 0.49 | 0.40 |
| 82 | 10.50 | F 86% | 0.12 | 0.09 | 0.43 | 0.21 |
| 83 | 10.81 | F 87% | 0.03 | 0.26 | 0.38 | 0.22 |
| 84 | 10.97 | F 78% | 0.23 | 0.58 | 0.55 | 0.45 |
| 85 | 11.59 | F 92% | −0.01 | 0.14 | 0.23 | 0.12 |
| 86 | 11.77 | F 87% | −0.12 | 0.29 | 0.35 | 0.17 |
| 87 | 11.91 | F 96% | 0.04 | 0.33 | 0.17 | 0.18 |
| 88 | 12.16 | F 89% | 0.08 | 0.18 | 0.31 | 0.19 |
| 89 | 12.44 | F 93% | 0.15 | 0.51 | 0.38 | 0.35 |
| 90 | 12.51 | F 94% | 0.22 | 0.93 | 0.71 | 0.62 |
| 91 | 12.93 | F 97% | −0.31 | −0.22 | −0.14 | −0.22 |
| 92 | 13.14 | F 93% | −0.13 | 0.15 | −0.04 | −0.01 |
| 93 | 14.58 | F 97% | 0.13 | 0.51 | 0.30 | 0.31 |
| 94 | 14.95 | F 99% | 0.29 | 0.29 | 0.45 | 0.34 |
| 95 | 15.06 | F 98% | 0.73 | 0.47 | 0.48 | 0.56 |
| 96 | 15.85 | F 97% | 1.07 | 0.02 | 0.04 | 0.38 |
| 97 | 16.23 | F 95% | 0.85 | 0.34 | 0.32 | 0.50 |
| 98 | 16.38 | F 91% | 0.56 | 0.25 | 0.18 | 0.33 |
| 99 | 16.86 | F 83% | 0.81 | 0.33 | 0.25 | 0.46 |
| 100 | 16.94 | F 89% | 0.47 | 0.44 | 0.34 | 0.42 |
| 101 | 17.12 | F 90% | 0.30 | 0.31 | 0.30 | 0.31 |
| 102 | 17.33 | F 88% | 0.25 | 0.57 | 0.12 | 0.31 |
| 103 | 17.57 | F 88% | 0.38 | 0.24 | 0.20 | 0.27 |
| 104 | 18.18 | F 90% | 0.28 | 0.30 | 0.24 | 0.27 |
| 105 | 18.42 | F 91% | 0.20 | 0.42 | 0.39 | 0.34 |
| 106 | 18.49 | F 87% | 0.25 | 0.35 | 0.30 | 0.30 |
| 107 | 18.73 | F 87% | 0.23 | 0.31 | 0.18 | 0.24 |
| 108 | 18.87 | F 79% | 0.23 | 0.38 | 0.38 | 0.33 |
| 109 | 19.28 | F 85% | −0.06 | 0.09 | 0.19 | 0.07 |
| 110 | 19.38 | F 92% | 0.49 | 0.19 | 0.25 | 0.31 |
| 111 | 19.74 | F 91% | 0.41 | 0.24 | 0.29 | 0.32 |
| 112 | 19.89 | F 80% | 0.33 | 0.19 | 0.54 | 0.35 |
| 113 | 20.63 | F 100% | 0.14 | 0.01 | 0.20 | 0.12 |
| 114 | 21.31 | F 84% | 0.06 | 0.03 | −0.02 | 0.03 |
| 115 | 21.46 | F 83% | 0.07 | 0.03 | 0.02 | 0.04 |
| 116 | 21.52 | F 81% | 0.11 | 0.14 | 0.08 | 0.11 |
| 117 | 21.59 | F 82% | 0.09 | 0.10 | 0.08 | 0.09 |
| 118 | 21.91 | F 84% | 0.06 | 0.14 | 0.06 | 0.09 |
| 119 | 22.21 | F 80% | −0.07 | 0.00 | −0.06 | −0.04 |
| 120 | 22.71 | F 78% | 0.10 | −0.04 | 0.15 | 0.07 |

Over the whole mesh, with the branches numbered by frequency at each wave vector:

| Branch | Range (THz) | Mean γ | Its standard deviation | Heat capacity at 300 K (k) | Mostly |
| --- | --- | --- | --- | --- | --- |
| 1 | 0.08 to 0.98 | 0.32 | 0.83 | 0.994 | F 39% |
| 2 | 0.20 to 1.06 | 0.93 | 0.77 | 0.998 | F 40% |
| 3 | 0.32 to 1.17 | 0.12 | 0.96 | 0.998 | F 46% |
| 4 | 0.88 to 1.27 | 0.63 | 0.86 | 0.997 | F 48% |
| 5 | 1.02 to 1.34 | 0.86 | 0.71 | 0.997 | F 49% |
| 6 | 1.21 to 1.42 | 1.11 | 0.62 | 0.996 | F 50% |
| 7 | 1.28 to 1.51 | 1.07 | 0.54 | 0.996 | F 49% |
| 8 | 1.41 to 1.60 | 1.21 | 0.64 | 0.995 | F 52% |
| 9 | 1.50 to 1.70 | 1.24 | 0.52 | 0.995 | F 55% |
| 10 | 1.60 to 1.80 | 1.32 | 0.40 | 0.994 | F 55% |
| 11 | 1.69 to 1.90 | 1.30 | 0.38 | 0.993 | F 58% |
| 12 | 1.78 to 1.97 | 1.02 | 0.44 | 0.993 | F 61% |
| 13 | 1.89 to 2.04 | 0.97 | 0.39 | 0.992 | F 60% |
| 14 | 1.96 to 2.11 | 1.17 | 0.39 | 0.991 | F 59% |
| 15 | 2.03 to 2.16 | 1.13 | 0.32 | 0.991 | F 57% |
| 16 | 2.12 to 2.26 | 0.92 | 0.32 | 0.990 | F 64% |
| 17 | 2.14 to 2.37 | 1.11 | 0.26 | 0.989 | F 61% |
| 18 | 2.25 to 2.46 | 1.38 | 0.22 | 0.988 | F 63% |
| 19 | 2.34 to 2.51 | 1.40 | 0.29 | 0.987 | F 61% |
| 20 | 2.42 to 2.57 | 1.23 | 0.32 | 0.987 | F 60% |
| 21 | 2.48 to 2.67 | 1.21 | 0.24 | 0.986 | F 57% |
| 22 | 2.58 to 2.79 | 1.12 | 0.21 | 0.985 | F 61% |
| 23 | 2.68 to 2.91 | 1.09 | 0.18 | 0.984 | F 59% |
| 24 | 2.81 to 2.98 | 1.00 | 0.28 | 0.982 | F 71% |
| 25 | 2.96 to 3.08 | 1.11 | 0.23 | 0.981 | F 70% |
| 26 | 3.07 to 3.24 | 0.86 | 0.31 | 0.979 | F 71% |
| 27 | 3.16 to 3.40 | 0.93 | 0.28 | 0.977 | F 73% |
| 28 | 3.25 to 3.49 | 1.05 | 0.20 | 0.976 | F 75% |
| 29 | 3.37 to 3.57 | 0.89 | 0.23 | 0.974 | F 75% |
| 30 | 3.55 to 3.67 | 0.89 | 0.19 | 0.973 | F 76% |
| 31 | 3.59 to 3.78 | 0.73 | 0.16 | 0.971 | F 78% |
| 32 | 3.72 to 3.87 | 0.91 | 0.20 | 0.970 | F 74% |
| 33 | 3.84 to 4.05 | 1.08 | 0.15 | 0.968 | F 77% |
| 34 | 4.01 to 4.19 | 0.62 | 0.12 | 0.965 | F 63% |
| 35 | 4.21 to 4.45 | 1.18 | 0.25 | 0.961 | F 68% |
| 36 | 4.37 to 4.50 | 0.47 | 0.21 | 0.959 | F 78% |
| 37 | 4.48 to 4.61 | 0.46 | 0.15 | 0.957 | F 58% |
| 38 | 4.56 to 4.86 | 0.61 | 0.16 | 0.955 | F 60% |
| 39 | 4.87 to 4.95 | 0.14 | 0.09 | 0.950 | F 84% |
| 40 | 4.94 to 5.04 | 0.14 | 0.10 | 0.949 | F 81% |
| 41 | 5.06 to 5.30 | 0.44 | 0.16 | 0.944 | F 83% |
| 42 | 5.32 to 5.43 | 0.32 | 0.12 | 0.940 | F 90% |
| 43 | 5.42 to 5.51 | 0.26 | 0.08 | 0.939 | F 95% |
| 44 | 5.50 to 5.69 | 0.23 | 0.10 | 0.935 | F 91% |
| 45 | 5.65 to 5.78 | 0.22 | 0.07 | 0.934 | F 95% |
| 46 | 5.78 to 5.87 | 0.36 | 0.10 | 0.931 | F 97% |
| 47 | 5.84 to 5.92 | 0.37 | 0.05 | 0.929 | F 97% |
| 48 | 6.00 to 6.10 | 0.28 | 0.08 | 0.926 | F 97% |
| 49 | 6.08 to 6.20 | 0.22 | 0.07 | 0.923 | F 97% |
| 50 | 6.23 to 6.35 | 0.23 | 0.06 | 0.920 | F 97% |
| 51 | 6.38 to 6.51 | 0.53 | 0.06 | 0.916 | F 96% |
| 52 | 6.60 to 6.71 | 0.54 | 0.03 | 0.910 | F 97% |
| 53 | 6.82 to 6.96 | 0.57 | 0.07 | 0.905 | F 94% |
| 54 | 7.14 to 7.26 | 0.58 | 0.08 | 0.896 | F 95% |
| 55 | 7.27 to 7.44 | 0.59 | 0.08 | 0.892 | F 94% |
| 56 | 7.68 to 7.76 | 0.02 | 0.06 | 0.882 | F 88% |
| 57 | 7.78 to 7.89 | 0.05 | 0.06 | 0.879 | F 91% |
| 58 | 7.89 to 7.96 | 0.04 | 0.03 | 0.876 | F 93% |
| 59 | 7.96 to 8.04 | 0.00 | 0.02 | 0.874 | F 86% |
| 60 | 7.99 to 8.11 | 0.04 | 0.03 | 0.872 | F 85% |
| 61 | 8.14 to 8.26 | 0.05 | 0.05 | 0.868 | F 85% |
| 62 | 8.25 to 8.34 | 0.09 | 0.04 | 0.865 | F 86% |
| 63 | 8.30 to 8.40 | 0.05 | 0.04 | 0.864 | F 83% |
| 64 | 8.36 to 8.45 | 0.11 | 0.04 | 0.862 | F 85% |
| 65 | 8.45 to 8.53 | 0.13 | 0.04 | 0.859 | F 87% |
| 66 | 8.52 to 8.58 | 0.20 | 0.04 | 0.858 | F 91% |
| 67 | 8.57 to 8.72 | 0.16 | 0.03 | 0.855 | F 85% |
| 68 | 8.69 to 8.80 | 0.18 | 0.04 | 0.852 | F 86% |
| 69 | 8.81 to 8.89 | 0.17 | 0.04 | 0.849 | F 83% |
| 70 | 8.87 to 8.96 | 0.29 | 0.05 | 0.847 | F 80% |
| 71 | 8.91 to 9.07 | 0.23 | 0.06 | 0.844 | F 87% |
| 72 | 9.04 to 9.16 | 0.20 | 0.06 | 0.841 | F 84% |
| 73 | 9.13 to 9.27 | 0.22 | 0.07 | 0.837 | F 84% |
| 74 | 9.25 to 9.38 | 0.17 | 0.05 | 0.834 | F 86% |
| 75 | 9.31 to 9.48 | 0.22 | 0.06 | 0.831 | F 84% |
| 76 | 9.44 to 9.57 | 0.29 | 0.09 | 0.827 | F 83% |
| 77 | 9.56 to 9.72 | 0.31 | 0.09 | 0.824 | F 84% |
| 78 | 9.75 to 10.00 | 0.36 | 0.08 | 0.816 | F 88% |
| 79 | 9.89 to 10.12 | 0.34 | 0.10 | 0.810 | F 88% |
| 80 | 10.10 to 10.31 | 0.31 | 0.08 | 0.806 | F 88% |
| 81 | 10.27 to 10.47 | 0.29 | 0.07 | 0.799 | F 84% |
| 82 | 10.40 to 10.71 | 0.38 | 0.11 | 0.794 | F 86% |
| 83 | 10.79 to 10.98 | 0.28 | 0.06 | 0.782 | F 86% |
| 84 | 10.98 to 11.41 | 0.28 | 0.08 | 0.774 | F 79% |
| 85 | 11.53 to 11.73 | 0.16 | 0.03 | 0.755 | F 92% |
| 86 | 11.76 to 11.92 | 0.22 | 0.03 | 0.748 | F 92% |
| 87 | 11.89 to 12.12 | 0.18 | 0.06 | 0.744 | F 92% |
| 88 | 12.09 to 12.30 | 0.29 | 0.05 | 0.735 | F 90% |
| 89 | 12.42 to 12.56 | 0.48 | 0.09 | 0.724 | F 93% |
| 90 | 12.52 to 12.86 | 0.30 | 0.12 | 0.719 | F 92% |
| 91 | 12.94 to 13.04 | −0.18 | 0.03 | 0.706 | F 96% |
| 92 | 13.15 to 13.57 | −0.01 | 0.03 | 0.694 | F 92% |
| 93 | 14.56 to 14.61 | 0.33 | 0.01 | 0.648 | F 97% |
| 94 | 14.88 to 15.01 | 0.38 | 0.03 | 0.634 | F 99% |
| 95 | 15.04 to 15.17 | 0.53 | 0.03 | 0.628 | F 98% |
| 96 | 15.39 to 15.83 | 0.46 | 0.04 | 0.610 | F 98% |
| 97 | 15.97 to 16.38 | 0.37 | 0.07 | 0.589 | F 96% |
| 98 | 16.19 to 16.63 | 0.32 | 0.08 | 0.582 | F 93% |
| 99 | 16.80 to 16.93 | 0.41 | 0.01 | 0.564 | F 85% |
| 100 | 16.98 to 17.21 | 0.37 | 0.03 | 0.556 | F 92% |
| 101 | 17.12 to 17.31 | 0.32 | 0.05 | 0.551 | F 85% |
| 102 | 17.34 to 17.58 | 0.32 | 0.05 | 0.542 | F 88% |
| 103 | 17.52 to 17.87 | 0.30 | 0.03 | 0.534 | F 88% |
| 104 | 18.11 to 18.26 | 0.25 | 0.02 | 0.516 | F 88% |
| 105 | 18.32 to 18.52 | 0.32 | 0.03 | 0.507 | F 90% |
| 106 | 18.46 to 18.75 | 0.32 | 0.04 | 0.501 | F 86% |
| 107 | 18.62 to 18.96 | 0.31 | 0.03 | 0.494 | F 85% |
| 108 | 18.89 to 19.23 | 0.27 | 0.04 | 0.485 | F 83% |
| 109 | 19.29 to 19.42 | 0.22 | 0.07 | 0.476 | F 87% |
| 110 | 19.39 to 19.71 | 0.30 | 0.02 | 0.468 | F 90% |
| 111 | 19.64 to 20.17 | 0.28 | 0.03 | 0.457 | F 87% |
| 112 | 19.89 to 20.51 | 0.33 | 0.02 | 0.445 | F 80% |
| 113 | 20.62 to 20.64 | 0.12 | 0.00 | 0.433 | F 100% |
| 114 | 21.30 to 21.45 | 0.02 | 0.01 | 0.410 | F 83% |
| 115 | 21.44 to 21.55 | 0.08 | 0.03 | 0.405 | F 82% |
| 116 | 21.51 to 21.62 | 0.08 | 0.02 | 0.403 | F 82% |
| 117 | 21.59 to 21.87 | 0.10 | 0.02 | 0.399 | F 81% |
| 118 | 21.91 to 22.11 | 0.09 | 0.01 | 0.390 | F 83% |
| 119 | 22.21 to 22.45 | −0.03 | 0.01 | 0.381 | F 80% |
| 120 | 22.72 to 22.86 | 0.07 | 0.00 | 0.367 | F 77% |

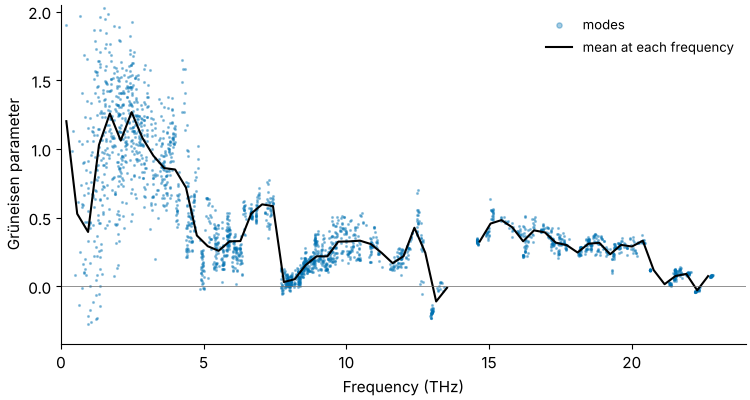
The volume Grüneisen parameters of 2,500 modes of S8 picked at random from the mesh, of which 30 lie outside the plot. A positive one softens as the crystal swells. Modes with a negative one hold 4.5% of the heat capacity at 300 K.

#### Expansion to first order

Warming at a fixed cell builds up a thermal pressure, positive in compression, whose slope with temperature is Σ c·γᵢ/V over the modes, where c is a mode's heat capacity. Letting the cell yield turns that into α = S·Σ c·γ/V. At 300 K, Cv = 2.4322 k per atom and V = 15.485 Å³ per atom, so Cv/V = 2.1686 MPa/K.

| Direction | γ, weighted by heat capacity | Thermal pressure's slope (MPa/K) | α (10⁻⁶/K) |
| --- | --- | --- | --- |
| xx | 0.521 | 1.129 | 12.87 |
| yy | 0.608 | 1.319 | 18.23 |
| zz | 0.446 | 0.967 | 12.83 |
| yz | −0.072 | −0.155 | −9.14 |
| xz | 0.044 | 0.095 | −5.63 |
| xy | 0.085 | 0.183 | 23.12 |

The first three add up to a volume coefficient of 43.9×10⁻⁶/K, and the shears are engineering strains. The tensor's principal values are 3.6, 11.1, 29.2×10⁻⁶/K. Zero-point motion alone swells the static cell by 0.67% in volume. The heat capacity at constant pressure adds T·V·α·C·α, which is 0.0189 k per atom at 300 K.

| T (K) | γ = αBV/Cv | α along a (10⁻⁶/K) | along b | along c | α volume | Volume over the static one (%) | Cp (J/(K mol of atoms)) |
| --- | --- | --- | --- | --- | --- | --- | --- |
| 30 | 0.892 | 4.30 | 9.53 | 1.70 | 11.09 | 0.685 | 2.874 |
| 40 | 0.897 | 5.75 | 12.55 | 2.75 | 16.19 | 0.699 | 4.173 |
| 50 | 0.871 | 6.87 | 14.69 | 3.67 | 20.25 | 0.717 | 5.378 |
| 75 | 0.775 | 8.67 | 18.04 | 5.45 | 27.19 | 0.777 | 8.120 |
| 100 | 0.694 | 9.72 | 20.12 | 6.75 | 31.53 | 0.851 | 10.518 |
| 125 | 0.638 | 10.45 | 21.60 | 7.76 | 34.59 | 0.934 | 12.568 |
| 150 | 0.598 | 11.01 | 22.71 | 8.57 | 36.90 | 1.023 | 14.306 |
| 200 | 0.548 | 11.85 | 24.25 | 9.76 | 40.21 | 1.216 | 17.026 |
| 250 | 0.520 | 12.45 | 25.22 | 10.55 | 42.42 | 1.423 | 18.976 |
| 300 | 0.502 | 12.88 | 25.87 | 11.09 | 43.93 | 1.639 | 20.379 |
| 350 | 0.490 | 13.19 | 26.31 | 11.47 | 44.99 | 1.862 | 21.402 |
| 400 | 0.482 | 13.42 | 26.62 | 11.74 | 45.76 | 2.089 | 22.162 |
| 450 | 0.476 | 13.59 | 26.84 | 11.94 | 46.32 | 2.319 | 22.738 |
| 500 | 0.472 | 13.72 | 27.01 | 12.09 | 46.75 | 2.552 | 23.185 |
| 600 | 0.466 | 13.90 | 27.24 | 12.29 | 47.33 | 3.022 | 23.826 |
| 700 | 0.462 | 14.02 | 27.39 | 12.42 | 47.71 | 3.498 | 24.259 |
| 800 | 0.460 | 14.09 | 27.48 | 12.51 | 47.96 | 3.976 | 24.572 |
| 900 | 0.458 | 14.15 | 27.55 | 12.57 | 48.13 | 4.457 | 24.811 |
| 1000 | 0.457 | 14.19 | 27.60 | 12.61 | 48.26 | 4.939 | 25.003 |

Under 30 K the mesh is too coarse for the few modes that count.

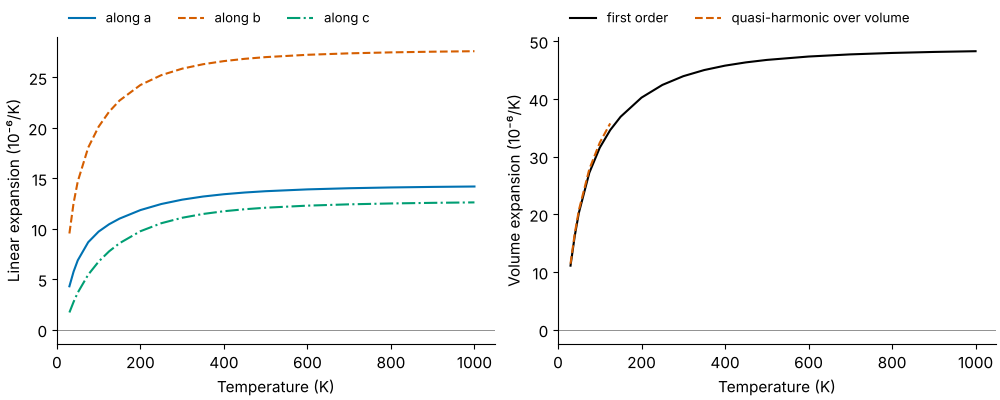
The coefficients of thermal expansion of S8, along the conventional cell's axes to first order (left) and of its volume (right). The quasi-harmonic curve ends where its least free energy leaves the volumes in the fit, or at 1,000 K.

#### The quasi-harmonic approximation over volume

At each of these volumes the cell's shape and the atoms were relaxed in the static potential, and the phonons were calculated again. Energies are in meV per atom, the static one being measured from the static minimum.

| Change (%) | Volume (Å³/atom) | Static energy | Static pressure (GPa) | Lowest mode (THz) | Mean (THz) | Phonons' free energy at 0 K | 300 K | 600 K | 900 K | In the fit |
| --- | --- | --- | --- | --- | --- | --- | --- | --- | --- | --- |
| −3.5 | 14.943 | 1.55 | 0.941 | 0.08 | 9.155 | 56.80 | 16.00 | −89.79 | −233.17 | yes |
| −2.0 | 15.175 | 0.49 | 0.519 | 0.06 | 9.113 | 56.53 | 15.45 | −90.78 | −234.63 | yes |
| −1.0 | 15.330 | 0.12 | 0.253 | 0.09 | 9.086 | 56.37 | 15.05 | −91.52 | −235.72 | yes |
| 0.0 | 15.485 | 0.00 | 0.000 | 0.07 | 9.060 | 56.20 | 14.67 | −92.21 | −236.74 | yes |
| 1.0 | 15.639 | 0.12 | −0.242 | 0.07 | 9.034 | 56.04 | 14.29 | −92.91 | −237.77 | yes |
| 2.0 | 15.794 | 0.46 | −0.470 | 0.05i | 9.009 | 55.89 | 13.88 | −93.68 | −238.91 | no |
| 3.5 | 16.026 | 1.38 | −0.786 | 0.06i | 8.973 | 55.67 | 13.25 | −94.85 | −240.64 | no |
| 5.0 | 16.259 | 2.73 | −1.067 | 0.14i | 8.940 | 55.46 | 12.59 | −96.10 | −242.49 | no |
| 7.0 | 16.568 | 5.10 | −1.378 | 0.20i | 8.898 | 55.20 | 11.67 | −97.86 | −245.11 | no |
| 9.5 | 16.956 | 8.78 | −1.640 | 0.37i | 8.853 | 54.92 | 10.27 | −100.56 | −249.10 | no |

Modes that are imaginary or under 0.1 THz are left out of the sums, and take their entropy with them. So the fit uses the longest run of volumes round the static one in which a real lowest mode keeps a third of its frequency, the share that is left out changes by under 0.05%, the cell relaxed, and the results lie on smooth curves.

The static energy is fitted by a third-order Birch–Murnaghan curve, which gives the calculated pressures within 0.01 GPa, and the phonons' free energy by a parabola, which misses it at 300 K by at most 0.011 meV per atom. Their sum F is least at the equilibrium volume. There B = V·∂²F/∂V², α = (∂s/∂V)/B with s the entropy, and Cp = Cv + T·V·B·α².

| T (K) | Volume (Å³/atom) | B (GPa) | α volume (10⁻⁶/K) | The same to first order | Cp (J/(K mol of atoms)) |
| --- | --- | --- | --- | --- | --- |
| 0 | 15.5880 | 24.7 | 0.0 | 0.0 | 0.000 |
| 50 | 15.5948 | 24.5 | 20.7 | 20.3 | 5.406 |
| 75 | 15.6043 | 24.4 | 27.8 | 27.2 | 8.145 |
| 100 | 15.6162 | 24.2 | 32.4 | 31.5 | 10.541 |
| 125 | 15.6296 | 24.1 | 35.7 | 34.6 | 12.590 |

By 150 K the least free energy has left the volumes in the fit, and no value is given.

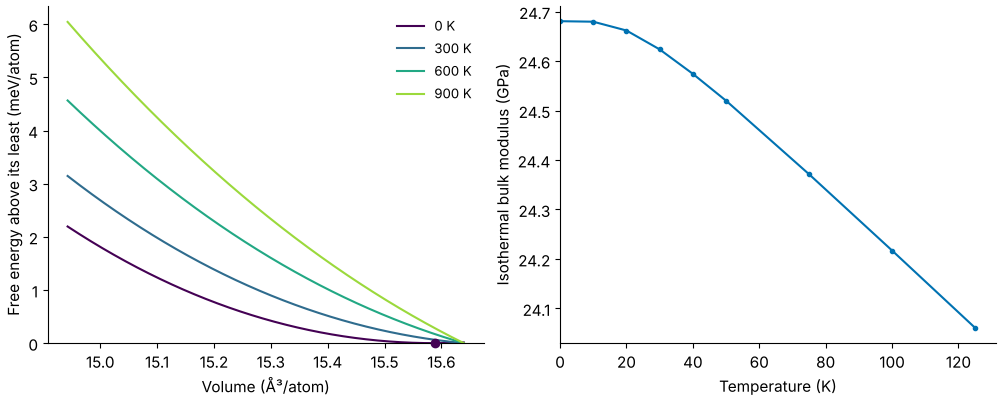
The fitted quasi-harmonic free energy of S8 against volume, each curve measured from its own lowest value, with a dot on each minimum that lies inside the range (left). The bulk modulus is the curvature at the minimum (right).

#### Error bars

The first-order calculation was repeated with a supercell of 1120 atoms, a mesh of 6×6×6 and strains of ±1.0%. Its lowest mode is 0.36i THz. At 300 K the two runs give the following.

| Run | α along a (10⁻⁶/K) | along b | along c | α volume | γ = αBV/Cv | Static B (GPa) | Cp (J/(K mol of atoms)) | Entropy (J/(K mol of atoms)) |
| --- | --- | --- | --- | --- | --- | --- | --- | --- |
| Main | 12.88 | 25.87 | 11.09 | 43.93 | 0.50 | 24.76 | 20.38 | 26.02 |
| Repeated | 12.96 | 28.61 | 11.36 | 44.16 | 0.50 | 24.74 | 20.38 | 26.01 |

The route over volume ends at 125 K, so the two theories' difference there is carried to 300 K in proportion to the temperature.

| Value | Source | Arithmetic | Change |
| --- | --- | --- | --- |
| Volume expansion, first order (10⁻⁶/K) | supercell, mesh and strain | 44.16 − 43.93 | 0.23 |
| Volume expansion, first order (10⁻⁶/K) | the two theories | (35.74 − 34.59) × 300/125 | 2.76 |
| Grüneisen parameter, αBV/Cv | supercell, mesh and strain | 0.50 − 0.50 | 0.00 |
| Grüneisen parameter, αBV/Cv | the two theories | 2.76 × 0.0114, which is BV/Cv in 10⁶ K | 0.03 |
| Cp (J/(K mol of atoms)) | supercell, mesh and strain | 20.38 − 20.38 | 0.00 |
| Cp (J/(K mol of atoms)) | the expansion's bar | 2 × 2.77/43.93 × 0.16, which is Cp − Cv | 0.02 |
| Vibrational entropy (J/(K mol of atoms)) | supercell, mesh and strain | 26.01 − 26.02 | −0.01 |
| Static bulk modulus (GPa) | supercell, mesh and strain | 24.74 − 24.76 | −0.02 |

A value's bar is the root of the sum of the squares of its changes, and at least one in the last place that is printed.

### The polymorph's values

| At 300 K | Value | Error bar | The bar covers |
| --- | --- | --- | --- |
| Volume expansion, first order (10⁻⁶/K) | 43.9 | ±2.8 | supercell, mesh and strain; the two theories |
| Grüneisen parameter, αBV/Cv | 0.50 | ±0.03 | supercell, mesh and strain; the two theories |
| Cp (J/(K mol of atoms)) | 20.38 | ±0.02 | supercell, mesh and strain; the expansion's bar |
| Vibrational entropy (J/(K mol of atoms)) | 26.02 | ±0.01 | supercell, mesh and strain |
| Static bulk modulus (GPa) | 24.8 | ±0.1 | supercell, mesh and strain |
| Cp (J/(g K)) | 0.467 | ±0.001 | supercell, mesh and strain; the expansion's bar |
| Debye temperature of the hot limit, from the mean square frequency (K) | 683 | not calculated | nothing |

The linear expansion of S8 at 300 K, to first order and in 10⁻⁶/K, is:

| Run | Along a | Along b | Along c | Least principal value | Middle | Greatest |
| --- | --- | --- | --- | --- | --- | --- |
| Main | 12.9 | 25.9 | 11.1 | 3.6 | 11.1 | 29.2 |
| Repeated with other settings | 13.0 | 28.6 | 11.4 | 0.5 | 11.4 | 32.3 |

As a test, six supercells were drawn from the harmonic phonons' own distribution of displacements, with zero-point motion. This is the rms force that the harmonic constants miss in them, as a share of the whole, at the first of 100, 300 and 600 K where it passes 40%. The test's supercell is smaller than the phonons', and has harmonic constants of its own. A large share need not shift an element's mean frequency much.

| T (K) | All atoms of S8 | F | Ge | Sb | Bi |
| --- | --- | --- | --- | --- | --- |
| 600 | 48% | 53% | 38% | 40% | 48% |

No bar covers anharmonicity beyond the quasi-harmonic level or the functional's error. With the force constants interpolated between the supercell's own wave vectors, S8 has imaginary modes down to 0.24i THz, which are left out of any sum that meets them. At q = (0, 1/8, 1/8) in the conventional cell's reciprocal axes, interpolation gives 0.24i THz, and a supercell that holds that wave vector gives 0.25 THz. So that mode is an artefact of the interpolation. In S8 48% of the rms force at 600 K isn't harmonic, so its values at that temperature and above are rough. No separate long-range electric term is added to the phonons, so the splitting of longitudinal from transverse optical modes is missing at Γ and rough near it. Values above room temperature assume that the phase survives.

## Thermal conductivity of the lattice of polymorph S8

The phonons here are calculated in the learned interatomic potential that was used for the structure search.

Phonons carry heat in two ways. Each mode travels as a particle until it is scattered, which gives κ = Σ c·v·v·τ/V from its heat capacity c, group velocity v and lifetime τ. Where branches lie closer together than their widths, heat also passes between them like a wave. That second part, the coherence, comes from the terms of the Green–Kubo formula that join two different branches at one wave vector, each weighted by a Lorentzian of their difference in frequency with the sum of their widths. It is negligible in simple crystals, but its share grows with temperature, and it can dominate in large or soft cells. Both need the modes' widths, and so the cubic part of the energy.

### Polymorph S8

The structure (40 atoms in the primitive cell) is at rest in the potential, and its harmonic constants come from a supercell of 2840 atoms.

#### How anharmonic it is

Six supercells were drawn at each temperature from the harmonic phonons' own distribution of displacements, with zero-point motion and without modes under 0.3 THz. The measure is the rms of the force that the harmonic constants miss, over the rms of the whole force. The test's supercell is smaller than the phonons', and has harmonic constants of its own. Perturbation theory is taken here to be rough where that passes 0.4.

| T (K) | All atoms | F | Ge | Sb | Bi |
| --- | --- | --- | --- | --- | --- |
| 100 | 0.203 | 0.205 | 0.208 | 0.195 | 0.233 |
| 300 | 0.338 | 0.362 | 0.287 | 0.307 | 0.328 |
| 600 | 0.481 | 0.525 | 0.376 | 0.402 | 0.483 |

#### Third-order force constants

Each atom of the primitive cell was moved by ±0.03 Å along each axis, together with each atom within 5.53 Å of it, in a supercell of 160 atoms. That took 66,168 supercells. From the force F on a third atom, Φ = −[F(+,+) − F(+,−) − F(−,+) + F(−,−)]/(4h²), where h is the step. The constants were kept for the 40,918 ordered sets of three atoms, the first in the primitive cell, that all lie within that range of one another. They should not depend on the order of the three, and averaging over the orders changed them by 0.24%. They should also sum to zero over any one atom, since moving the whole crystal costs nothing. The cut-off breaks that rule slightly, and restoring it changed them by 0.77%.

#### Widths

A mode decays into two others, or merges with one, at a rate given by the golden rule, and its width is that rate over 2π. The sum runs over a mesh of 125 wave vectors, of which 63 are distinct, with tetrahedra for the conservation of energy. Natural isotopes add a width that doesn't depend on temperature. Widths here are full widths in THz, and a lifetime is τ = 1/(2π × width). These are the optical modes at Γ. The rule fails for a mode that is wider than its frequency, and overstates the isotopes' width in a flat branch. No separate long-range electric term is added to the phonons, so the splitting of longitudinal from transverse optical modes is missing at Γ and rough near it.

| Mode | THz | Width at 100 K | 300 K | 600 K | From isotopes | Lifetime at 300 K (ps) |
| --- | --- | --- | --- | --- | --- | --- |
| 4 | 0.93 | 0.0274 | 0.0899 | 0.1816 | 0.0000 | 1.77 |
| 5 | 1.05 | 0.0200 | 0.0647 | 0.1305 | 0.0000 | 2.46 |
| 6 | 1.22 | 0.0240 | 0.0794 | 0.1607 | 0.0001 | 2.00 |
| 7 | 1.39 | 0.0310 | 0.1041 | 0.2114 | 0.0001 | 1.53 |
| 8 | 1.43 | 0.0256 | 0.0844 | 0.1708 | 0.0001 | 1.88 |
| 9 | 1.54 | 0.0255 | 0.0824 | 0.1664 | 0.0001 | 1.93 |
| 10 | 1.68 | 0.0300 | 0.0996 | 0.2020 | 0.0000 | 1.60 |
| 11 | 1.80 | 0.0365 | 0.1173 | 0.2366 | 0.0000 | 1.36 |
| 12 | 1.87 | 0.0395 | 0.1320 | 0.2676 | 0.0001 | 1.20 |
| 13 | 2.02 | 0.0345 | 0.1189 | 0.2422 | 0.0001 | 1.34 |
| 14 | 2.10 | 0.0358 | 0.1256 | 0.2577 | 0.0001 | 1.27 |
| 15 | 2.12 | 0.0450 | 0.1516 | 0.3097 | 0.0000 | 1.05 |
| 16 | 2.20 | 0.0367 | 0.1277 | 0.2615 | 0.0002 | 1.24 |
| 17 | 2.25 | 0.0457 | 0.1529 | 0.3108 | 0.0001 | 1.04 |
| 18 | 2.31 | 0.0483 | 0.1609 | 0.3268 | 0.0001 | 0.988 |
| 19 | 2.38 | 0.0479 | 0.1621 | 0.3307 | 0.0001 | 0.982 |
| 20 | 2.47 | 0.0504 | 0.1711 | 0.3484 | 0.0000 | 0.930 |
| 21 | 2.56 | 0.0488 | 0.1607 | 0.3258 | 0.0001 | 0.990 |
| 22 | 2.64 | 0.0487 | 0.1730 | 0.3596 | 0.0001 | 0.920 |
| 23 | 2.69 | 0.0637 | 0.2073 | 0.4197 | 0.0000 | 0.768 |
| 24 | 2.92 | 0.0587 | 0.1918 | 0.3890 | 0.0001 | 0.829 |
| 25 | 2.94 | 0.0790 | 0.2557 | 0.5171 | 0.0002 | 0.622 |
| 26 | 3.13 | 0.0679 | 0.2187 | 0.4429 | 0.0002 | 0.727 |
| 27 | 3.22 | 0.0554 | 0.1839 | 0.3743 | 0.0001 | 0.865 |
| 28 | 3.33 | 0.0685 | 0.2201 | 0.4453 | 0.0001 | 0.723 |
| 29 | 3.44 | 0.0702 | 0.2314 | 0.4698 | 0.0000 | 0.688 |
| 30 | 3.55 | 0.0773 | 0.2550 | 0.5199 | 0.0001 | 0.624 |
| 31 | 3.57 | 0.0827 | 0.2674 | 0.5418 | 0.0001 | 0.595 |
| 32 | 3.73 | 0.1068 | 0.3537 | 0.7209 | 0.0000 | 0.450 |
| 33 | 3.87 | 0.0774 | 0.2530 | 0.5135 | 0.0000 | 0.629 |
| 34 | 4.06 | 0.0708 | 0.2380 | 0.4861 | 0.0011 | 0.666 |
| 35 | 4.18 | 0.0864 | 0.2990 | 0.6135 | 0.0000 | 0.532 |
| 36 | 4.42 | 0.0929 | 0.3073 | 0.6248 | 0.0001 | 0.518 |
| 37 | 4.47 | 0.0433 | 0.1433 | 0.2927 | 0.0000 | 1.11 |
| 38 | 4.58 | 0.0715 | 0.2457 | 0.5047 | 0.0004 | 0.647 |
| 39 | 4.92 | 0.0554 | 0.2078 | 0.4336 | 0.0025 | 0.757 |
| 40 | 4.96 | 0.0469 | 0.1547 | 0.3158 | 0.0005 | 1.03 |
| 41 | 5.09 | 0.1057 | 0.3383 | 0.6869 | 0.0001 | 0.470 |
| 42 | 5.37 | 0.0677 | 0.2134 | 0.4322 | 0.0000 | 0.746 |
| 43 | 5.43 | 0.0684 | 0.2286 | 0.4680 | 0.0000 | 0.696 |
| 44 | 5.54 | 0.0749 | 0.2526 | 0.5195 | 0.0000 | 0.630 |
| 45 | 5.74 | 0.0561 | 0.1836 | 0.3744 | 0.0000 | 0.867 |
| 46 | 5.84 | 0.0781 | 0.2582 | 0.5258 | 0.0000 | 0.616 |
| 47 | 5.87 | 0.0742 | 0.2365 | 0.4793 | 0.0000 | 0.673 |
| 48 | 6.07 | 0.0805 | 0.2610 | 0.5312 | 0.0000 | 0.610 |
| 49 | 6.11 | 0.0637 | 0.2096 | 0.4273 | 0.0000 | 0.759 |
| 50 | 6.27 | 0.0605 | 0.1940 | 0.3939 | 0.0000 | 0.821 |
| 51 | 6.44 | 0.0870 | 0.2845 | 0.5820 | 0.0000 | 0.559 |
| 52 | 6.66 | 0.0902 | 0.2998 | 0.6163 | 0.0001 | 0.531 |
| 53 | 6.83 | 0.0626 | 0.2142 | 0.4420 | 0.0008 | 0.740 |
| 54 | 7.20 | 0.0978 | 0.3247 | 0.6660 | 0.0000 | 0.490 |
| 55 | 7.31 | 0.1311 | 0.4315 | 0.8839 | 0.0004 | 0.368 |
| 56 | 7.73 | 0.0914 | 0.3005 | 0.6225 | 0.0007 | 0.528 |
| 57 | 7.78 | 0.0654 | 0.2050 | 0.4197 | 0.0002 | 0.776 |
| 58 | 7.92 | 0.0921 | 0.2624 | 0.5266 | 0.0001 | 0.606 |
| 59 | 7.96 | 0.0642 | 0.1815 | 0.3637 | 0.0000 | 0.877 |
| 60 | 8.01 | 0.0491 | 0.1437 | 0.2901 | 0.0011 | 1.10 |
| 61 | 8.13 | 0.0446 | 0.1287 | 0.2594 | 0.0000 | 1.24 |
| 62 | 8.25 | 0.0776 | 0.2314 | 0.4665 | 0.0000 | 0.688 |
| 63 | 8.38 | 0.0501 | 0.1445 | 0.2909 | 0.0007 | 1.10 |
| 64 | 8.41 | 0.0501 | 0.1480 | 0.2981 | 0.0005 | 1.07 |
| 65 | 8.44 | 0.0586 | 0.1705 | 0.3432 | 0.0005 | 0.930 |
| 66 | 8.52 | 0.0505 | 0.1422 | 0.2851 | 0.0000 | 1.12 |
| 67 | 8.58 | 0.0389 | 0.1088 | 0.2180 | 0.0000 | 1.46 |
| 68 | 8.69 | 0.0480 | 0.1393 | 0.2822 | 0.0001 | 1.14 |
| 69 | 8.81 | 0.0587 | 0.1558 | 0.3096 | 0.0000 | 1.02 |
| 70 | 8.89 | 0.0627 | 0.1790 | 0.3604 | 0.0019 | 0.880 |
| 71 | 8.90 | 0.0956 | 0.2861 | 0.5781 | 0.0032 | 0.550 |
| 72 | 9.07 | 0.1157 | 0.3623 | 0.7477 | 0.0015 | 0.438 |
| 73 | 9.19 | 0.1028 | 0.2992 | 0.6045 | 0.0005 | 0.531 |
| 74 | 9.29 | 0.0869 | 0.2594 | 0.5249 | 0.0014 | 0.610 |
| 75 | 9.37 | 0.0974 | 0.2757 | 0.5554 | 0.0003 | 0.577 |
| 76 | 9.47 | 0.0766 | 0.2349 | 0.4777 | 0.0002 | 0.677 |
| 77 | 9.70 | 0.0881 | 0.2651 | 0.5394 | 0.0009 | 0.598 |
| 78 | 9.79 | 0.1519 | 0.4398 | 0.8866 | 0.0005 | 0.362 |
| 79 | 9.88 | 0.1537 | 0.4199 | 0.8383 | 0.0009 | 0.378 |
| 80 | 10.09 | 0.0868 | 0.2391 | 0.4781 | 0.0010 | 0.663 |
| 81 | 10.28 | 0.0999 | 0.2915 | 0.5876 | 0.0009 | 0.544 |
| 82 | 10.50 | 0.1578 | 0.4513 | 0.9072 | 0.0015 | 0.351 |
| 83 | 10.81 | 0.1798 | 0.4823 | 0.9599 | 0.0003 | 0.330 |
| 84 | 10.97 | 0.1489 | 0.4191 | 0.8410 | 0.0004 | 0.379 |
| 85 | 11.59 | 0.1762 | 0.4534 | 0.8962 | 0.0011 | 0.350 |
| 86 | 11.77 | 0.1559 | 0.3817 | 0.7505 | 0.0001 | 0.417 |
| 87 | 11.91 | 0.2139 | 0.5457 | 1.0800 | 0.0010 | 0.291 |
| 88 | 12.16 | 0.2395 | 0.5461 | 1.0591 | 0.0032 | 0.290 |
| 89 | 12.44 | 0.2568 | 0.6175 | 1.2086 | 0.0002 | 0.258 |
| 90 | 12.51 | 0.1951 | 0.6072 | 1.2389 | 0.0026 | 0.261 |
| 91 | 12.93 | 0.1945 | 0.4487 | 0.8679 | 0.0000 | 0.355 |
| 92 | 13.14 | 0.1421 | 0.3631 | 0.7192 | 0.0000 | 0.438 |
| 93 | 14.58 | 0.2178 | 0.5738 | 1.1492 | 0.0027 | 0.276 |
| 94 | 14.95 | 0.2148 | 0.5429 | 1.0756 | 0.0001 | 0.293 |
| 95 | 15.06 | 0.2758 | 0.6125 | 1.1861 | 0.0000 | 0.260 |
| 96 | 15.85 | 0.0995 | 0.2721 | 0.5511 | 0.0000 | 0.585 |
| 97 | 16.23 | 0.1118 | 0.2840 | 0.5613 | 0.0004 | 0.560 |
| 98 | 16.38 | 0.1048 | 0.2727 | 0.5409 | 0.0003 | 0.583 |
| 99 | 16.86 | 0.1180 | 0.2863 | 0.5594 | 0.0152 | 0.528 |
| 100 | 16.94 | 0.1309 | 0.3056 | 0.5919 | 0.0000 | 0.521 |
| 101 | 17.12 | 0.1901 | 0.4174 | 0.7986 | 0.0024 | 0.379 |
| 102 | 17.33 | 0.1612 | 0.3500 | 0.6709 | 0.0000 | 0.455 |
| 103 | 17.57 | 0.1321 | 0.2958 | 0.5684 | 0.0004 | 0.537 |
| 104 | 18.18 | 0.1860 | 0.3617 | 0.6750 | 0.0043 | 0.435 |
| 105 | 18.42 | 0.1365 | 0.2845 | 0.5388 | 0.0055 | 0.549 |
| 106 | 18.49 | 0.1241 | 0.2582 | 0.4882 | 0.0017 | 0.612 |
| 107 | 18.73 | 0.1244 | 0.2678 | 0.5091 | 0.0037 | 0.586 |
| 108 | 18.87 | 0.1865 | 0.3775 | 0.7097 | 0.0062 | 0.415 |
| 109 | 19.28 | 0.0498 | 0.1144 | 0.2200 | 0.0000 | 1.39 |
| 110 | 19.38 | 0.0535 | 0.1179 | 0.2246 | 0.0016 | 1.33 |
| 111 | 19.74 | 0.0900 | 0.1822 | 0.3412 | 0.0010 | 0.869 |
| 112 | 19.89 | 0.1426 | 0.2793 | 0.5198 | 0.0044 | 0.561 |
| 113 | 20.63 | 0.0287 | 0.0757 | 0.1501 | 0.0000 | 2.10 |
| 114 | 21.31 | 0.0530 | 0.0910 | 0.1640 | 0.0067 | 1.63 |
| 115 | 21.46 | 0.0409 | 0.0715 | 0.1293 | 0.0027 | 2.14 |
| 116 | 21.52 | 0.0417 | 0.0738 | 0.1336 | 0.0132 | 1.83 |
| 117 | 21.59 | 0.0205 | 0.0385 | 0.0706 | 0.0018 | 3.95 |
| 118 | 21.91 | 0.0240 | 0.0441 | 0.0805 | 0.0000 | 3.61 |
| 119 | 22.21 | 0.0683 | 0.1113 | 0.1972 | 0.0368 | 1.07 |
| 120 | 22.71 | 0.0404 | 0.0851 | 0.1593 | 0.0000 | 1.87 |

Over the whole mesh at 300 K, with the branches numbered by frequency and the means weighted by heat capacity:

| Branch | Mean THz | Heat capacity (kJ/(m³ K)) | Mean speed (km/s) | Mean width (THz) | Particle conductivity (mW/(m K)) |
| --- | --- | --- | --- | --- | --- |
| 1 | 0.69 | 21.7 | 1.105 | 0.0372 | 82.2 |
| 2 | 0.83 | 22.1 | 1.051 | 0.0444 | 50.2 |
| 3 | 0.97 | 22.1 | 0.768 | 0.0622 | 24.9 |
| 4 | 1.11 | 22.2 | 0.547 | 0.0699 | 6.5 |
| 5 | 1.22 | 22.2 | 0.503 | 0.0750 | 5.3 |
| 6 | 1.31 | 22.2 | 0.454 | 0.0769 | 4.1 |
| 7 | 1.40 | 22.2 | 0.438 | 0.0790 | 3.7 |
| 8 | 1.51 | 22.2 | 0.393 | 0.0865 | 2.6 |
| 9 | 1.59 | 22.2 | 0.368 | 0.0954 | 2.1 |
| 10 | 1.70 | 22.2 | 0.373 | 0.0991 | 2.0 |
| 11 | 1.78 | 22.1 | 0.363 | 0.1014 | 1.8 |
| 12 | 1.88 | 22.1 | 0.348 | 0.1078 | 1.6 |
| 13 | 1.97 | 22.1 | 0.263 | 0.1125 | 0.9 |
| 14 | 2.04 | 22.1 | 0.269 | 0.1195 | 0.8 |
| 15 | 2.10 | 22.1 | 0.249 | 0.1296 | 0.7 |
| 16 | 2.18 | 22.1 | 0.273 | 0.1382 | 0.7 |
| 17 | 2.26 | 22.0 | 0.318 | 0.1546 | 0.9 |
| 18 | 2.35 | 22.0 | 0.286 | 0.1628 | 0.7 |
| 19 | 2.43 | 22.0 | 0.276 | 0.1655 | 0.7 |
| 20 | 2.50 | 22.0 | 0.264 | 0.1658 | 0.7 |
| 21 | 2.58 | 22.0 | 0.296 | 0.1699 | 0.7 |
| 22 | 2.67 | 22.0 | 0.307 | 0.1789 | 0.7 |
| 23 | 2.79 | 21.9 | 0.354 | 0.1849 | 0.9 |
| 24 | 2.91 | 21.9 | 0.234 | 0.2415 | 0.4 |
| 25 | 3.01 | 21.9 | 0.223 | 0.2267 | 0.3 |
| 26 | 3.15 | 21.8 | 0.324 | 0.2124 | 0.7 |
| 27 | 3.27 | 21.8 | 0.370 | 0.2215 | 0.8 |
| 28 | 3.38 | 21.8 | 0.378 | 0.2516 | 0.8 |
| 29 | 3.50 | 21.7 | 0.259 | 0.2582 | 0.4 |
| 30 | 3.60 | 21.7 | 0.233 | 0.2662 | 0.3 |
| 31 | 3.70 | 21.7 | 0.277 | 0.2699 | 0.4 |
| 32 | 3.80 | 21.6 | 0.254 | 0.2815 | 0.3 |
| 33 | 3.93 | 21.6 | 0.355 | 0.2434 | 0.7 |
| 34 | 4.09 | 21.5 | 0.221 | 0.2239 | 0.4 |
| 35 | 4.32 | 21.4 | 0.439 | 0.2535 | 1.3 |
| 36 | 4.43 | 21.4 | 0.205 | 0.2830 | 0.2 |
| 37 | 4.55 | 21.3 | 0.184 | 0.2353 | 0.2 |
| 38 | 4.67 | 21.3 | 0.416 | 0.2532 | 1.1 |
| 39 | 4.91 | 21.2 | 0.124 | 0.1848 | 0.1 |
| 40 | 4.98 | 21.1 | 0.131 | 0.2025 | 0.1 |
| 41 | 5.20 | 21.0 | 0.384 | 0.3086 | 0.7 |
| 42 | 5.39 | 21.0 | 0.186 | 0.2356 | 0.2 |
| 43 | 5.45 | 20.9 | 0.141 | 0.2454 | 0.1 |
| 44 | 5.61 | 20.9 | 0.277 | 0.2484 | 0.5 |
| 45 | 5.69 | 20.8 | 0.156 | 0.2010 | 0.2 |
| 46 | 5.82 | 20.7 | 0.146 | 0.2355 | 0.1 |
| 47 | 5.88 | 20.7 | 0.128 | 0.2565 | 0.1 |
| 48 | 6.05 | 20.6 | 0.151 | 0.2701 | 0.1 |
| 49 | 6.14 | 20.6 | 0.178 | 0.2153 | 0.2 |
| 50 | 6.29 | 20.5 | 0.212 | 0.2089 | 0.3 |
| 51 | 6.43 | 20.4 | 0.171 | 0.2517 | 0.2 |
| 52 | 6.66 | 20.3 | 0.180 | 0.3153 | 0.1 |
| 53 | 6.86 | 20.2 | 0.173 | 0.2402 | 0.2 |
| 54 | 7.20 | 20.0 | 0.190 | 0.4048 | 0.1 |
| 55 | 7.36 | 19.9 | 0.255 | 0.3837 | 0.2 |
| 56 | 7.73 | 19.7 | 0.120 | 0.2658 | 0.1 |
| 57 | 7.84 | 19.6 | 0.155 | 0.2672 | 0.1 |
| 58 | 7.93 | 19.5 | 0.122 | 0.2458 | 0.1 |
| 59 | 7.99 | 19.5 | 0.117 | 0.1508 | 0.1 |
| 60 | 8.06 | 19.4 | 0.184 | 0.1521 | 0.3 |
| 61 | 8.20 | 19.4 | 0.184 | 0.1401 | 0.3 |
| 62 | 8.29 | 19.3 | 0.144 | 0.1619 | 0.2 |
| 63 | 8.35 | 19.3 | 0.166 | 0.1744 | 0.2 |
| 64 | 8.41 | 19.2 | 0.159 | 0.1481 | 0.2 |
| 65 | 8.50 | 19.2 | 0.126 | 0.1435 | 0.1 |
| 66 | 8.55 | 19.1 | 0.110 | 0.1492 | 0.1 |
| 67 | 8.63 | 19.1 | 0.226 | 0.1420 | 0.5 |
| 68 | 8.75 | 19.0 | 0.182 | 0.1445 | 0.3 |
| 69 | 8.84 | 18.9 | 0.141 | 0.2152 | 0.1 |
| 70 | 8.91 | 18.9 | 0.157 | 0.2098 | 0.2 |
| 71 | 8.99 | 18.8 | 0.238 | 0.2701 | 0.3 |
| 72 | 9.10 | 18.7 | 0.203 | 0.2612 | 0.2 |
| 73 | 9.20 | 18.7 | 0.218 | 0.2509 | 0.2 |
| 74 | 9.31 | 18.6 | 0.215 | 0.2536 | 0.2 |
| 75 | 9.41 | 18.5 | 0.269 | 0.2711 | 0.3 |
| 76 | 9.52 | 18.4 | 0.278 | 0.2915 | 0.3 |
| 77 | 9.63 | 18.4 | 0.277 | 0.2942 | 0.3 |
| 78 | 9.86 | 18.2 | 0.373 | 0.3174 | 0.5 |
| 79 | 10.03 | 18.1 | 0.370 | 0.3074 | 0.5 |
| 80 | 10.18 | 18.0 | 0.311 | 0.2913 | 0.4 |
| 81 | 10.37 | 17.8 | 0.383 | 0.3943 | 0.5 |
| 82 | 10.52 | 17.7 | 0.520 | 0.4411 | 0.8 |
| 83 | 10.86 | 17.4 | 0.295 | 0.4372 | 0.3 |
| 84 | 11.10 | 17.3 | 0.449 | 0.3787 | 0.8 |
| 85 | 11.63 | 16.8 | 0.302 | 0.4825 | 0.2 |
| 86 | 11.84 | 16.7 | 0.276 | 0.4310 | 0.2 |
| 87 | 11.95 | 16.6 | 0.333 | 0.4779 | 0.4 |
| 88 | 12.19 | 16.4 | 0.324 | 0.5275 | 0.2 |
| 89 | 12.49 | 16.1 | 0.217 | 0.5723 | 0.1 |
| 90 | 12.65 | 16.0 | 0.501 | 0.4736 | 0.6 |
| 91 | 12.99 | 15.7 | 0.128 | 0.4280 | 0.0 |
| 92 | 13.32 | 15.5 | 0.537 | 0.4680 | 0.7 |
| 93 | 14.58 | 14.4 | 0.075 | 0.5883 | 0.0 |
| 94 | 14.95 | 14.1 | 0.195 | 0.6036 | 0.1 |
| 95 | 15.11 | 14.0 | 0.206 | 0.6128 | 0.1 |
| 96 | 15.61 | 13.6 | 0.696 | 0.3127 | 1.5 |
| 97 | 16.17 | 13.1 | 0.605 | 0.2655 | 1.1 |
| 98 | 16.35 | 13.0 | 0.599 | 0.2455 | 1.4 |
| 99 | 16.85 | 12.6 | 0.189 | 0.4513 | 0.1 |
| 100 | 17.08 | 12.4 | 0.327 | 0.3071 | 0.3 |
| 101 | 17.22 | 12.3 | 0.311 | 0.4323 | 0.2 |
| 102 | 17.45 | 12.1 | 0.340 | 0.2657 | 0.4 |
| 103 | 17.67 | 11.9 | 0.417 | 0.2593 | 0.5 |
| 104 | 18.18 | 11.5 | 0.217 | 0.3435 | 0.1 |
| 105 | 18.45 | 11.3 | 0.308 | 0.3168 | 0.3 |
| 106 | 18.62 | 11.2 | 0.445 | 0.3363 | 0.5 |
| 107 | 18.81 | 11.0 | 0.479 | 0.2863 | 0.6 |
| 108 | 19.08 | 10.8 | 0.494 | 0.2762 | 0.6 |
| 109 | 19.35 | 10.6 | 0.204 | 0.1567 | 0.2 |
| 110 | 19.56 | 10.4 | 0.410 | 0.1530 | 0.8 |
| 111 | 19.91 | 10.2 | 0.801 | 0.2090 | 2.2 |
| 112 | 20.25 | 9.9 | 0.803 | 0.2990 | 1.6 |
| 113 | 20.63 | 9.6 | 0.035 | 0.0774 | 0.0 |
| 114 | 21.36 | 9.1 | 0.206 | 0.1468 | 0.2 |
| 115 | 21.49 | 9.0 | 0.184 | 0.0790 | 0.3 |
| 116 | 21.55 | 9.0 | 0.205 | 0.0858 | 0.3 |
| 117 | 21.70 | 8.9 | 0.379 | 0.0532 | 1.8 |
| 118 | 21.97 | 8.7 | 0.284 | 0.0608 | 0.9 |
| 119 | 22.29 | 8.5 | 0.335 | 0.2103 | 0.3 |
| 120 | 22.76 | 8.2 | 0.168 | 0.1230 | 0.2 |

The heat capacity comes to 2.17 MJ/(m³ K), and the last column to 0.234 W/(m K). The mean mode moves at 0.30 km/s and has a width of 0.24 THz, against a mean spacing between branches of 22.86/120 = 0.19 THz. Weighted by the particle conductivity, the median speed is 1.39 km/s, the median lifetime 4.0 ps and the median mean free path 5.4 nm.

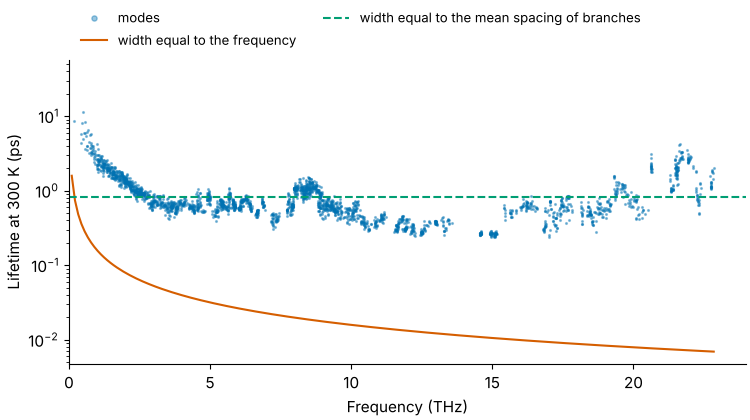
The lifetimes at 300 K of 2,500 modes of S8, picked at random from the mesh's distinct wave vectors. Modes below the dashed line overlap their neighbours, as do some above it where branches crowd. Below the solid line a mode would hardly oscillate, and none of those drawn lies there.

#### The conductivity

Conductivities are in W/(m K). x, y and z are the Cartesian axes in which the conventional cell's unit vectors are a = (1.000, 0.000, 0.000), b = (0.402, 0.916, 0.000), c = (0.312, 0.132, 0.941).

| T (K) | xx | yy | zz | yz | xz | xy | Mean as particles | Mean between branches | Mean in total | Width ÷ frequency, capped at 100%, mean by heat capacity |
| --- | --- | --- | --- | --- | --- | --- | --- | --- | --- | --- |
| 50 | 1.546 | 1.547 | 1.569 | −0.212 | 0.160 | 0.028 | 1.517 | 0.037 | 1.554 | 0.8% |
| 100 | 0.776 | 0.766 | 0.779 | −0.087 | 0.076 | 0.017 | 0.669 | 0.104 | 0.774 | 1.6% |
| 150 | 0.606 | 0.598 | 0.614 | −0.058 | 0.055 | 0.016 | 0.443 | 0.163 | 0.606 | 2.4% |
| 200 | 0.549 | 0.538 | 0.559 | −0.044 | 0.046 | 0.015 | 0.338 | 0.211 | 0.549 | 3.0% |
| 300 | 0.517 | 0.502 | 0.528 | −0.032 | 0.035 | 0.013 | 0.234 | 0.281 | 0.516 | 4.3% |
| 400 | 0.512 | 0.497 | 0.524 | −0.025 | 0.029 | 0.011 | 0.181 | 0.330 | 0.511 | 5.5% |
| 500 | 0.513 | 0.501 | 0.528 | −0.021 | 0.025 | 0.009 | 0.148 | 0.366 | 0.514 | 6.8% |
| 600 | 0.518 | 0.508 | 0.534 | −0.018 | 0.022 | 0.008 | 0.125 | 0.395 | 0.520 | 8.1% |
| 750 | 0.527 | 0.521 | 0.547 | −0.014 | 0.018 | 0.006 | 0.101 | 0.431 | 0.532 | 10.0% |
| 900 | 0.537 | 0.536 | 0.561 | −0.012 | 0.016 | 0.005 | 0.084 | 0.461 | 0.545 | 11.9% |

At 300 K the principal values are 0.462, 0.523 and 0.563, and the terms between branches give 55% of the mean. From 300 to 600 K the mean goes as T to the power 0.01, where particles with a classical heat capacity would give −1. The value at 50 K hangs on few modes, and is the least sure.

With the heat capacity C, the mean conductivity gives the diffusivity κ/C, which sets how fast a change of temperature spreads, and the effusivity √(κC), which sets how much heat a surface takes up.

| T (K) | κ (W/(m K)) | C (MJ/(m³ K)) | Diffusivity (mm²/s) | Effusivity (W √s/(m² K)) |
| --- | --- | --- | --- | --- |
| 100 | 0.774 | 1.12 | 0.688 | 930 |
| 300 | 0.516 | 2.17 | 0.238 | 1060 |
| 600 | 0.520 | 2.52 | 0.207 | 1140 |

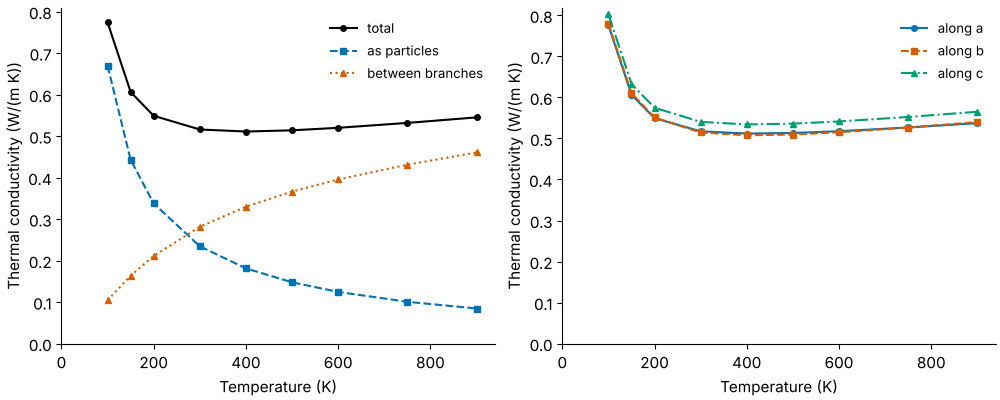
The lattice's thermal conductivity of S8, from the first run (on a mesh, with Lorentzian lines), as the mean over directions with its two parts (left), and in total along the conventional cell's axes (right).

#### Which phonons carry it

| Frequency (THz) | Particle conductivity at 300 K (mW/(m K)) |
| --- | --- |
| 0.00 to 1.14 | 162.6 |
| 1.14 to 2.28 | 28.1 |
| 2.28 to 3.43 | 7.5 |
| 3.43 to 4.57 | 4.3 |
| 4.57 to 5.71 | 2.9 |
| 5.71 to 6.85 | 1.2 |
| 6.85 to 8.00 | 0.8 |
| 8.00 to 9.14 | 2.9 |
| 9.14 to 10.28 | 2.8 |
| 10.28 to 11.42 | 2.3 |
| 11.42 to 12.57 | 1.2 |
| 12.57 to 13.71 | 1.3 |
| 13.71 to 14.85 | 0.0 |
| 14.85 to 15.99 | 1.6 |
| 15.99 to 17.14 | 2.7 |
| 17.14 to 18.28 | 1.4 |
| 18.28 to 19.42 | 2.2 |
| 19.42 to 20.56 | 4.6 |
| 20.56 to 21.71 | 1.5 |
| 21.71 to 22.85 | 2.6 |

| Mean free path up to (nm) | Share of the particle conductivity |
| --- | --- |
| 0.12 | 1.2% |
| 0.24 | 5.7% |
| 0.48 | 14.1% |
| 0.96 | 22.8% |
| 1.9 | 31.6% |
| 3.9 | 41.6% |
| 7.7 | 56.2% |
| 15 | 71.7% |
| 31 | 88.6% |

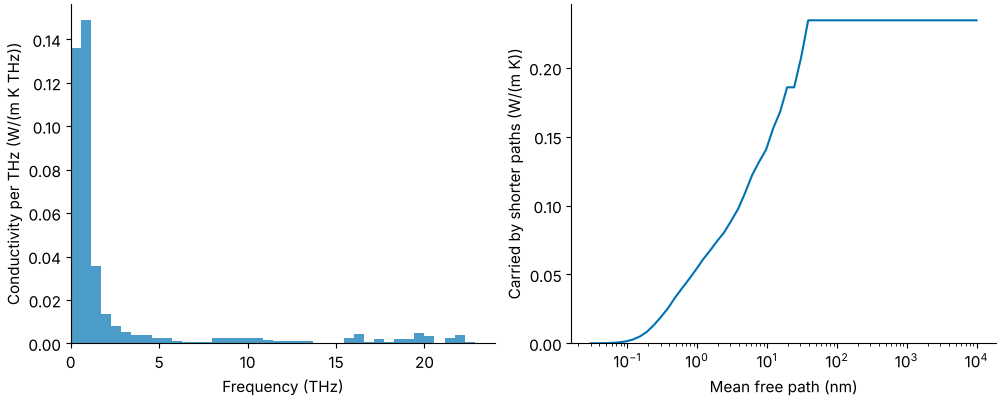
Which phonons of S8 carry the particle part of the conductivity at 300 K, by frequency (left) and accumulated over mean free path (right). Half of it comes from under 0.8 THz, and half from paths shorter than 5.4 nm.

Walls a distance L apart add a rate of about v/L to each mode. This is the mean conductivity with them, taking the terms between branches as unchanged, beside that of an isotopically pure crystal.

| T (K) | Large crystal | L = 10 nm | L = 30 nm | L = 100 nm | L = 1,000 nm | No isotopes |
| --- | --- | --- | --- | --- | --- | --- |
| 100 | 0.774 | 0.352 | 0.479 | 0.616 | 0.749 | 0.774 |
| 300 | 0.516 | 0.427 | 0.466 | 0.495 | 0.513 | 0.517 |
| 600 | 0.520 | 0.489 | 0.505 | 0.514 | 0.519 | 0.520 |

#### Convergence

At 300 K, as means over directions in W/(m K):

| Run | Wave vectors | Range of the constants (Å) | As particles | Between branches | Total |
| --- | --- | --- | --- | --- | --- |
| Main | 125 | 5.53 | 0.234 | 0.281 | 0.516 |
| Coarser mesh | 48 | 5.53 | 0.206 | 0.279 | 0.485 |
| Coarser mesh and shorter range | 48 | 4.53 | 0.224 | 0.277 | 0.501 |

The runs' differences give an error bar on the mean at 300 K. Where the finer mesh gives more, what a mesh misses is taken to go as its spacing.

| Source | Arithmetic | Change (W/(m K)) |
| --- | --- | --- |
| Mesh, carried on to an endless one | (0.516 − 0.485)/(∛(125/48) − 1) | 0.082 |
| Range of the constants | 0.501 − 0.485 | 0.016 |

The root of the sum of their squares is 0.084 W/(m K).

A finite mesh misses the longest sound waves, and relaxation times treat collisions that keep the crystal momentum as if they resisted the flow. Both tend to make the value too low, and leaving out four-phonon scattering and defects makes it too high.

### The polymorph's values

At 300 K the mean is 0.52 ± 0.08 W/(m K). That bar is the mean's alone, and covers the mesh and the range of the third-order constants, but those constants weren't tested against DFT for S8. It doesn't cover the harmonic supercell's size, four-phonon scattering, the shift of frequencies with temperature or defects, which may matter more.

At 300 K S8 conducts 0.517, 0.515 and 0.540 W/(m K) along its conventional axes a, b and c. Half of its particle part comes from mean free paths under 5.4 nm, and grains of 30 nm would bring the mean down to 0.466 W/(m K).

The formula for the coherence counts beating within one layer, chain or molecular unit as flow, even where no force joins that unit to the next. So it can overstate the conductivity across weak bonds, and with it the mean, which the bar doesn't cover. With the force constants interpolated between the supercell's own wave vectors, S8 has imaginary modes down to 0.24i THz, which are left out of any sum that meets them. At q = (0, 1/8, 1/8) in the conventional cell's reciprocal axes, interpolation gives 0.24i THz, and a supercell that holds that wave vector gives 0.25 THz. So that mode is an artefact of the interpolation. In S8 48% of the rms force at 600 K isn't harmonic, so its values at that temperature and above are rough. No separate long-range electric term is added to the phonons, so the splitting of longitudinal from transverse optical modes is missing at Γ and rough near it. The values are for a perfect crystal, and assume that the phase survives at each temperature.

The terms between branches here have Lorentzian lines, which overstate the pairs of modes that lie far apart in frequency. A rough test took the modes as damped oscillators instead, with 16 wave vectors, a small supercell and the widths found before. At 300 K it lowers the mean conductivity of S8 by 7%, or 8% in the worst direction. So the values with Lorentzians are probably too high by about that much, which their bars don't cover.

## Inelastic neutron scattering of polymorph S8

The phonons here are calculated in the learned interatomic potential that was used for the structure search.

A neutron that creates a phonon loses that phonon's energy, so the scattering at each momentum transfer Q maps the spectrum. For one mode of angular frequency ω and eigenvector e, the strength is |Σ b·exp(−Q·U·Q/2)·(Q·e)/√m|²·(n + 1)·ħ/(2ω). Σ runs over the primitive cell's N atoms, b is the natural element's coherent scattering length in pymatgen's table, U the atom's mean square displacement, m its mass and n the mode's occupation. The dynamical matrix is taken at Q with the atoms' positions in its phases, so e already holds the phase factor through which the atoms interfere. S(Q, E) is the sum of the strengths in an energy bin, averaged over the directions of Q, and divided by N and by the bin's width. Modes under 0.1 THz are left out.

### Polymorph S8

The phonons are the learned potential's, from a supercell of 2840 atoms. In each of 40 shells of Q, 0.25 1/Å thick, 100 vectors were drawn at random. The table gives S(Q, E) in thousandths of fm² per meV and atom, averaged over ranges of Q in 1/Å. Empty rows are skipped. Below the optical modes the scattering comes from few of the vectors, and is the least sure. Warming fills the low modes, but its thermal factor also weakens every one-phonon line, so the warm spectrum can lie under the cold one at high energies.

| Energy (meV) | 20 K, Q 0 to 2 | 20 K, Q 2 to 4 | 20 K, Q 4 to 6 | 20 K, Q 6 to 8 | 20 K, Q 8 to 10 | 300 K, Q 2 to 10 |
| --- | --- | --- | --- | --- | --- | --- |
| 0.0 to 2.5 | 1.2 | 20.1 | 61.0 | 117.6 | 137.0 | 368.0 |
| 2.5 to 4.9 | 6.0 | 67.1 | 173.0 | 281.4 | 386.9 | 569.8 |
| 4.9 to 7.4 | 7.3 | 72.3 | 189.8 | 324.2 | 423.4 | 410.7 |
| 7.4 to 9.8 | 5.3 | 65.3 | 164.8 | 266.6 | 357.5 | 257.2 |
| 9.8 to 12.3 | 3.6 | 44.9 | 114.9 | 189.2 | 252.9 | 154.2 |
| 12.3 to 14.8 | 2.6 | 34.0 | 81.4 | 134.7 | 180.0 | 99.0 |
| 14.8 to 17.2 | 2.3 | 26.5 | 67.7 | 115.2 | 148.7 | 76.6 |
| 17.2 to 19.7 | 1.9 | 17.0 | 42.9 | 73.0 | 100.7 | 47.0 |
| 19.7 to 22.1 | 1.6 | 15.4 | 37.0 | 61.1 | 79.4 | 33.7 |
| 22.1 to 24.6 | 2.6 | 25.9 | 62.9 | 104.0 | 142.7 | 45.8 |
| 24.6 to 27.0 | 1.9 | 16.2 | 37.9 | 68.2 | 92.7 | 28.8 |
| 27.0 to 29.5 | 0.8 | 7.2 | 18.1 | 31.4 | 43.2 | 15.3 |
| 29.5 to 32.0 | 0.9 | 7.6 | 19.7 | 33.9 | 47.1 | 15.6 |
| 32.0 to 34.4 | 3.5 | 18.7 | 45.2 | 78.5 | 108.7 | 26.7 |
| 34.4 to 36.9 | 3.9 | 19.1 | 46.0 | 83.2 | 114.2 | 28.1 |
| 36.9 to 39.3 | 2.7 | 13.3 | 33.9 | 61.5 | 85.6 | 24.6 |
| 39.3 to 41.8 | 1.6 | 8.1 | 20.5 | 36.8 | 52.9 | 15.4 |
| 41.8 to 44.3 | 1.2 | 6.8 | 16.4 | 30.3 | 42.4 | 12.8 |
| 44.3 to 46.7 | 0.7 | 3.9 | 10.4 | 19.6 | 27.0 | 8.3 |
| 46.7 to 49.2 | 0.7 | 3.8 | 9.8 | 18.3 | 24.8 | 7.8 |
| 49.2 to 51.6 | 0.8 | 4.9 | 12.8 | 22.7 | 34.1 | 10.4 |
| 51.6 to 54.1 | 1.0 | 4.9 | 13.0 | 22.9 | 34.8 | 10.7 |
| 54.1 to 56.5 | 0.3 | 1.9 | 4.8 | 8.5 | 12.2 | 3.8 |
| 59.0 to 61.5 | 0.2 | 1.8 | 4.4 | 7.7 | 11.3 | 3.3 |
| 61.5 to 63.9 | 0.4 | 3.7 | 10.7 | 16.7 | 23.6 | 6.9 |
| 63.9 to 66.4 | 0.1 | 1.5 | 4.1 | 6.0 | 9.5 | 2.4 |
| 66.4 to 68.8 | 0.4 | 2.8 | 7.3 | 11.8 | 17.3 | 4.5 |
| 68.8 to 71.3 | 0.7 | 3.8 | 9.5 | 15.6 | 23.5 | 6.1 |
| 71.3 to 73.8 | 0.5 | 3.1 | 8.7 | 14.6 | 21.8 | 5.4 |
| 73.8 to 76.2 | 0.5 | 1.7 | 4.2 | 7.8 | 11.9 | 3.1 |
| 76.2 to 78.7 | 0.9 | 3.6 | 9.1 | 16.5 | 24.6 | 6.3 |
| 78.7 to 81.1 | 0.7 | 3.0 | 7.4 | 13.2 | 20.7 | 4.8 |
| 81.1 to 83.6 | 0.4 | 1.8 | 4.4 | 8.0 | 12.2 | 2.9 |
| 83.6 to 86.0 | 0.5 | 1.9 | 4.8 | 8.4 | 13.1 | 2.6 |
| 86.0 to 88.5 | 0.2 | 1.0 | 2.2 | 4.1 | 6.6 | 1.3 |
| 88.5 to 91.0 | 0.7 | 4.0 | 9.6 | 16.4 | 25.0 | 5.0 |
| 91.0 to 93.4 | 0.3 | 1.4 | 3.2 | 5.9 | 9.0 | 2.0 |
| 93.4 to 95.9 | 0.2 | 0.9 | 2.2 | 3.8 | 6.3 | 1.0 |

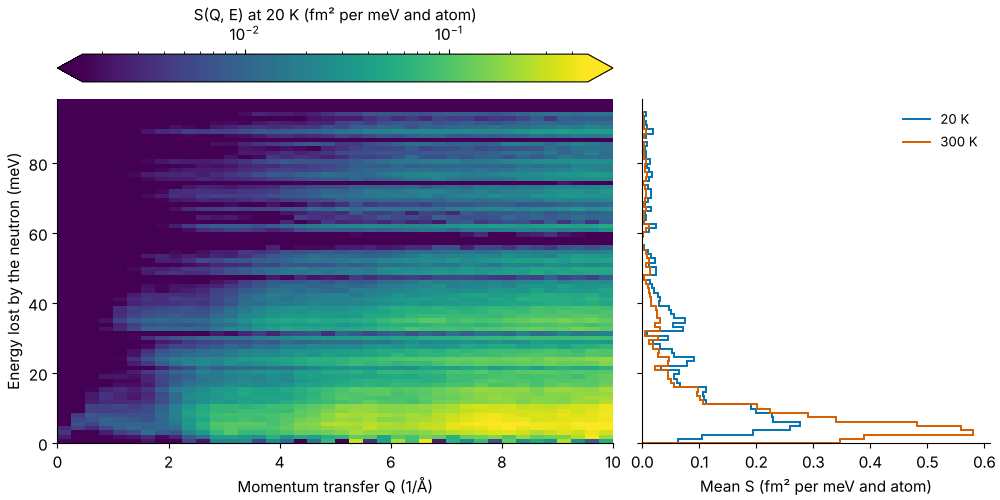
The coherent one-phonon scattering by a powder of S8 at 20 K (left, on a logarithmic scale), and its mean over Q from 2 to 10 1/Å at two temperatures (right). The speckle comes from sampling 100 vectors in each shell of Q.

These are the peaks of the mean spectrum at 20 K. A peak is a bin, 1.23 meV wide, that stands over three combined standard errors above the dip between it and any higher one. The search starts after the first bin that lies wholly above 0.1 THz, and at most the ten highest are listed.

| Energy (meV) | THz | S (fm² per meV and atom) | Standard error of S over ten batches of directions |
| --- | --- | --- | --- |
| 5.5 | 1.34 | 0.2764 | ±0.0023 |
| 15.4 | 3.72 | 0.1124 | ±0.0013 |
| 20.3 | 4.90 | 0.0645 | ±0.0005 |
| 24.0 | 5.80 | 0.0898 | ±0.0008 |
| 30.1 | 7.28 | 0.0454 | ±0.0006 |
| 32.6 | 7.88 | 0.0719 | ±0.0008 |
| 35.0 | 8.47 | 0.0754 | ±0.0012 |
| 48.6 | 11.74 | 0.0248 | ±0.0004 |
| 52.2 | 12.63 | 0.0223 | ±0.0004 |
| 62.1 | 15.01 | 0.0238 | ±0.0004 |

### Limits

As a test, six supercells were drawn from the harmonic phonons' own distribution of displacements, with zero-point motion. This is the rms force that the harmonic constants miss in them, as a share of the whole, at the first of 100, 300 and 600 K where it passes 40%. The test's supercell is smaller than the phonons', and has harmonic constants of its own. A large share need not shift an element's mean frequency much.

| T (K) | All atoms of S8 | F | Ge | Sb | Bi |
| --- | --- | --- | --- | --- | --- |
| 600 | 48% | 53% | 38% | 40% | 48% |

The bars cover the sampling alone. Incoherent scattering, absorption, scattering by several phonons and the modes' widths are left out, as is which Q and E an instrument can reach. With the force constants interpolated between the supercell's own wave vectors, S8 has imaginary modes down to 0.24i THz, which are left out of any sum that meets them. At q = (0, 1/8, 1/8) in the conventional cell's reciprocal axes, interpolation gives 0.24i THz, and a supercell that holds that wave vector gives 0.25 THz. So that mode is an artefact of the interpolation. In S8 48% of the rms force at 600 K isn't harmonic, so its values at that temperature and above are rough. No separate long-range electric term is added to the phonons, so the splitting of longitudinal from transverse optical modes is missing at Γ and rough near it.

## Powder patterns and thermal motion of polymorph S8

DFT here is VASP in r²SCAN+rVV10.

The phonons here are calculated in the learned interatomic potential that was used for the structure search.

A powder pattern is how a laboratory would recognise the phase. The lines' places follow from the cell by Bragg's law, λ = 2d sin θ, and their strengths from the structure factor F = Σ f·exp(−2π² g·U·g)·exp(2πi g·r), summed over the atoms. Here g is the reciprocal vector of length 1/d, r an atom's place, U its tensor of mean square displacements, and f its scattering strength. For X-rays f starts at the atomic number and falls with sin θ/λ, and for neutrons it's a fixed length, which doesn't grow with the atomic number. Both come from standard tables for neutral, natural atoms. The wavelength is set to λ = 1.5406 Å (copper Kα₁) throughout.

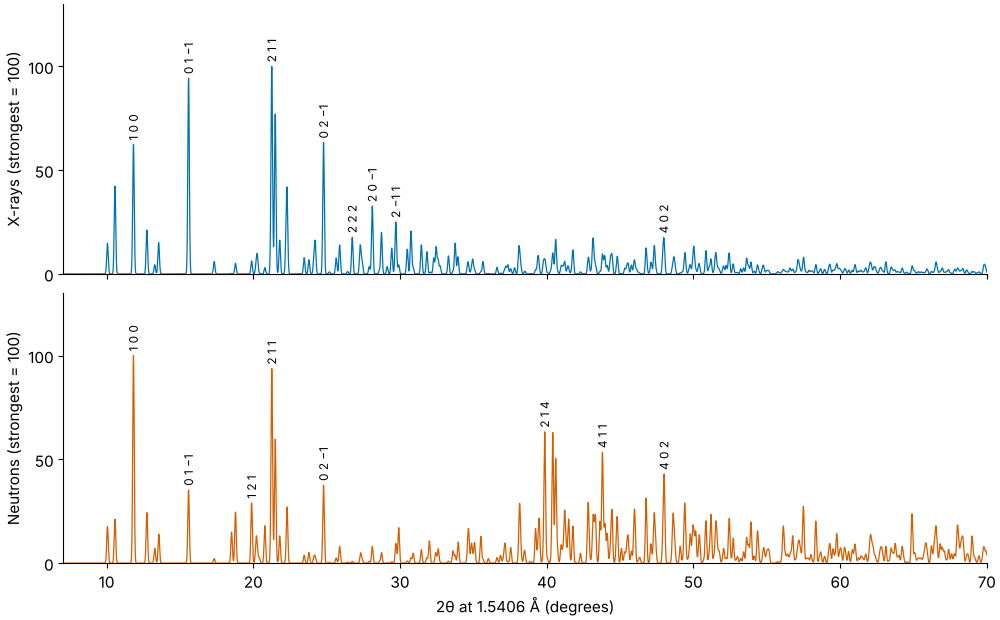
The calculated powder pattern of S8, for X-rays (top) and neutrons (bottom). Lines are given a full width of 0.12°, and some strong peaks are labelled, in the conventional cell of S8, by the reflection that adds the most at their top.

### Polymorph S8

DFT's static cell, in P1, has a = 8.397, b = 9.161 and c = 9.312 Å, with α = 75.6°, β = 71.5° and γ = 66.3°. The thermal strain comes from the learned potential's phonons in twelve strained cells. To first order it is the elastic compliance times Σ E·γ/V, where E is a mode's energy with its zero-point part, γ its Grüneisen tensor and V the volume. At 300 K that gives 0.49%, 0.90% and 0.45% along a, b and c. The cell then has a = 8.438, b = 9.244 and c = 9.354 Å, with α = 75.6°, β = 71.5° and γ = 66.0°, which is 1.6% larger in volume. The fractional coordinates are left as DFT's.

#### Thermal motion

An atom of mass m has U = Σ E·e·e*/(m·ω²), averaged over the mesh's wave vectors and summed over the branches, where E is a mode's energy with its zero-point part and e the atom's part of its eigenvector. These come from the learned potential's harmonic phonons, on a mesh of 8×8×6. A finite mesh misses a little of the longest waves' motion. At 300 K the distinct sites have the following, in Å², with B = 8π²U for the mean.

| Element and Wyckoff letter | x | y | z | Least U | Middle | Greatest | Mean U | B |
| --- | --- | --- | --- | --- | --- | --- | --- | --- |
| F a | 0.8581 | 0.3919 | 0.9917 | 0.0137 | 0.0264 | 0.0363 | 0.0255 | 2.01 |
| F a | 0.9801 | 0.9152 | 0.0681 | 0.0134 | 0.0259 | 0.0526 | 0.0306 | 2.42 |
| F a | 0.4799 | 0.2472 | 0.7388 | 0.0149 | 0.0174 | 0.0271 | 0.0198 | 1.56 |
| F a | 0.3293 | 0.7636 | 0.9568 | 0.0129 | 0.0210 | 0.0391 | 0.0243 | 1.92 |
| F a | 0.0170 | 0.6954 | 0.3891 | 0.0150 | 0.0270 | 0.0359 | 0.0260 | 2.05 |
| F a | 0.1902 | 0.9360 | 0.2677 | 0.0135 | 0.0358 | 0.0529 | 0.0341 | 2.69 |
| F a | 0.2612 | 0.5860 | 0.8060 | 0.0138 | 0.0269 | 0.0633 | 0.0347 | 2.74 |
| F a | 0.2542 | 0.5038 | 0.5479 | 0.0146 | 0.0324 | 0.0585 | 0.0352 | 2.78 |
| F a | 0.8252 | 0.5110 | 0.4828 | 0.0140 | 0.0232 | 0.0316 | 0.0229 | 1.81 |
| F a | 0.5887 | 0.3903 | 0.3766 | 0.0117 | 0.0187 | 0.0311 | 0.0205 | 1.62 |
| F a | 0.9105 | 0.6079 | 0.6806 | 0.0128 | 0.0202 | 0.0489 | 0.0273 | 2.16 |
| F a | 0.6343 | 0.4392 | 0.8178 | 0.0116 | 0.0123 | 0.0370 | 0.0203 | 1.60 |
| F a | 0.9214 | 0.2328 | 0.2654 | 0.0142 | 0.0168 | 0.0280 | 0.0197 | 1.56 |
| F a | 0.7818 | 0.5493 | 0.2032 | 0.0164 | 0.0305 | 0.0361 | 0.0277 | 2.19 |
| F a | 0.3964 | 0.1282 | 0.1561 | 0.0148 | 0.0484 | 0.0536 | 0.0389 | 3.07 |
| F a | 0.9024 | 0.7374 | 0.9125 | 0.0152 | 0.0260 | 0.0373 | 0.0262 | 2.07 |
| F a | 0.5465 | 0.7124 | 0.6702 | 0.0122 | 0.0127 | 0.0345 | 0.0198 | 1.56 |
| F a | 0.5347 | 0.5118 | 0.1150 | 0.0129 | 0.0188 | 0.0271 | 0.0196 | 1.55 |
| F a | 0.8982 | 0.9439 | 0.5828 | 0.0131 | 0.0167 | 0.0413 | 0.0237 | 1.87 |
| F a | 0.6559 | 0.8987 | 0.2981 | 0.0131 | 0.0307 | 0.0399 | 0.0279 | 2.20 |
| F a | 0.5283 | 0.8286 | 0.1032 | 0.0157 | 0.0274 | 0.0330 | 0.0254 | 2.00 |
| F a | 0.7625 | 0.0641 | 0.8502 | 0.0146 | 0.0262 | 0.0456 | 0.0288 | 2.27 |
| F a | 0.3101 | 0.0256 | 0.4598 | 0.0154 | 0.0513 | 0.0660 | 0.0442 | 3.49 |
| F a | 0.7775 | 0.2427 | 0.5870 | 0.0146 | 0.0163 | 0.0224 | 0.0178 | 1.40 |
| F a | 0.1204 | 0.5951 | 0.1022 | 0.0217 | 0.0420 | 0.0609 | 0.0415 | 3.28 |
| F a | 0.6221 | 0.0939 | 0.5102 | 0.0136 | 0.0157 | 0.0206 | 0.0166 | 1.31 |
| F a | 0.1859 | 0.3794 | 0.3434 | 0.0138 | 0.0330 | 0.0612 | 0.0360 | 2.85 |
| F a | 0.5925 | 0.9311 | 0.7735 | 0.0122 | 0.0269 | 0.0417 | 0.0269 | 2.13 |
| F a | 0.4437 | 0.7247 | 0.4007 | 0.0160 | 0.0292 | 0.0336 | 0.0263 | 2.07 |
| F a | 0.0633 | 0.3003 | 0.6501 | 0.0160 | 0.0517 | 0.0562 | 0.0413 | 3.26 |
| F a | 0.1274 | 0.9060 | 0.7613 | 0.0203 | 0.0286 | 0.0586 | 0.0358 | 2.83 |
| F a | 0.6960 | 0.2024 | 0.1819 | 0.0129 | 0.0157 | 0.0267 | 0.0184 | 1.46 |
| Ge a | 0.7322 | 0.3881 | 0.1870 | 0.0105 | 0.0133 | 0.0211 | 0.0150 | 1.18 |
| Ge a | 0.6908 | 0.0825 | 0.6905 | 0.0101 | 0.0135 | 0.0227 | 0.0155 | 1.22 |
| Sb a | 0.4177 | 0.9320 | 0.2810 | 0.0123 | 0.0141 | 0.0182 | 0.0148 | 1.17 |
| Sb a | 0.1116 | 0.7535 | 0.9332 | 0.0104 | 0.0126 | 0.0259 | 0.0163 | 1.29 |
| Sb a | 0.0530 | 0.4864 | 0.5110 | 0.0132 | 0.0149 | 0.0161 | 0.0147 | 1.16 |
| Bi a | 0.5359 | 0.4901 | 0.6105 | 0.0098 | 0.0126 | 0.0149 | 0.0124 | 0.98 |
| Bi a | 0.8672 | 0.9958 | 0.3262 | 0.0114 | 0.0118 | 0.0159 | 0.0130 | 1.03 |
| Bi a | 0.6449 | 0.6530 | 0.8802 | 0.0098 | 0.0135 | 0.0137 | 0.0124 | 0.98 |

| T (K) | Mean U of F | Mean U of Ge | Mean U of Sb | Mean U of Bi |
| --- | --- | --- | --- | --- |
| 0 | 0.0050 | 0.0018 | 0.0015 | 0.0012 |
| 100 | 0.0106 | 0.0054 | 0.0053 | 0.0044 |
| 200 | 0.0189 | 0.0103 | 0.0103 | 0.0085 |
| 300 | 0.0276 | 0.0152 | 0.0153 | 0.0126 |
| 400 | 0.0364 | 0.0202 | 0.0203 | 0.0168 |
| 600 | 0.0542 | 0.0302 | 0.0304 | 0.0251 |
| 900 | 0.0810 | 0.0452 | 0.0456 | 0.0377 |

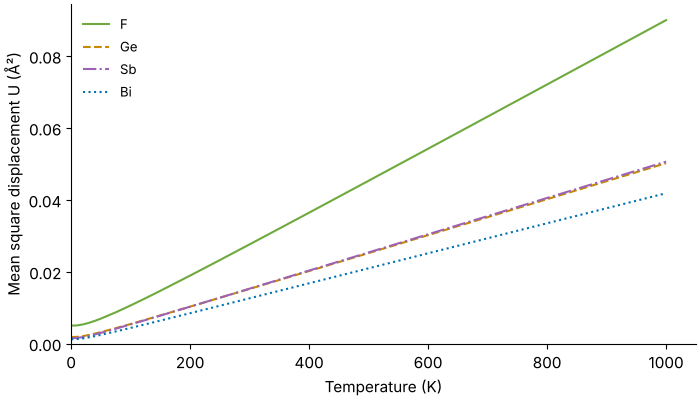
The harmonic mean square displacement along one direction in S8, averaged over directions and over each element's atoms. What remains at 0 K is zero-point motion.

#### The strongest X-ray line, worked through

For 0 1 −1, d = 5.6800 Å, so 2θ = 15.59° and sin θ/λ = 0.0880 per Å. Each element's sum is over its atoms in the calculated cell of 40, and holds their phases and thermal factors.

| Element | f (electrons) | Sum, real part | Imaginary part |
| --- | --- | --- | --- |
| F | 8.45 | 0.935 | −2.213 |
| Ge | 30.03 | −0.472 | 1.569 |
| Sb | 47.97 | 0.824 | −1.848 |
| Bi | 79.38 | 0.382 | −2.530 |

Adding f times each sum gives |F| = 268.7 electrons. The line's strength is |F|² times the number of equivalent reflections, 2, times the Lorentz and polarisation factor (1 + cos²2θ)/(sin²θ·cos θ) = 105.8. Neutrons have the same form without the factor 1 + cos²2θ.

#### Lines

From 2θ = 3.1° to 70°, 433 distinct reflections reach 1% of the strongest for X-rays or for neutrons. These are the 150 strongest. Reflections that overlap are listed apart.

| h k l | d (Å) | 2θ (°) | Equivalents | X-ray F (electrons) | X-ray strength (strongest = 100) | Neutron F (fm) | Neutron strength (strongest = 100) |
| --- | --- | --- | --- | --- | --- | --- | --- |
| 0 0 1 | 8.7875 | 10.06 | 2 | 68.1 | 15.6 | 15.1 | 17.6 |
| 0 1 0 | 8.3629 | 10.57 | 2 | 121.2 | 44.8 | 17.4 | 21.2 |
| 1 0 0 | 7.4741 | 11.83 | 2 | 165.0 | 66.0 | 42.1 | 100.0 |
| 1 1 0 | 6.9402 | 12.74 | 2 | 103.7 | 22.4 | 22.4 | 24.3 |
| 1 1 1 | 6.6609 | 13.28 | 2 | 49.5 | 4.7 | 12.6 | 7.1 |
| 1 0 1 | 6.5336 | 13.54 | 2 | 76.8 | 10.9 | 7.3 | 2.3 |
| 0 1 1 | 6.5231 | 13.56 | 2 | 54.3 | 5.4 | 16.6 | 11.8 |
| 0 1 −1 | 5.6800 | 15.59 | 2 | 268.7 | 100.0 | 32.9 | 35.3 |
| 1 0 −1 | 5.1113 | 17.34 | 2 | 75.3 | 6.3 | 9.1 | 2.2 |
| 1 −1 0 | 4.7871 | 18.52 | 2 | 16.1 | 0.3 | 25.3 | 14.9 |
| 1 1 −1 | 4.7201 | 18.78 | 2 | 76.1 | 5.5 | 33.0 | 24.6 |
| 1 2 1 | 4.4611 | 19.89 | 2 | 81.2 | 5.5 | 37.3 | 28.2 |
| 0 0 2 | 4.3937 | 20.19 | 2 | 78.2 | 5.0 | 23.9 | 11.2 |
| 1 2 0 | 4.3761 | 20.28 | 2 | 104.1 | 8.7 | 17.2 | 5.8 |
| 1 0 2 | 4.2698 | 20.79 | 2 | 64.8 | 3.2 | 31.1 | 18.0 |
| 0 2 0 | 4.1815 | 21.23 | 2 | 184.7 | 25.0 | 31.1 | 17.2 |
| 2 1 1 | 4.1747 | 21.27 | 2 | 341.6 | 85.3 | 66.9 | 79.6 |
| 0 1 2 | 4.1308 | 21.49 | 2 | 338.0 | 81.7 | 58.6 | 59.7 |
| −1 1 1 | 4.0735 | 21.80 | 2 | 157.6 | 17.2 | 27.9 | 13.2 |
| 0 2 1 | 3.9953 | 22.23 | 2 | 146.7 | 14.3 | 7.9 | 1.0 |
| 2 1 0 | 3.9832 | 22.30 | 2 | 238.4 | 37.6 | 40.5 | 26.6 |
| 2 0 1 | 3.7877 | 23.47 | 2 | 118.5 | 8.4 | 16.1 | 3.8 |
| 2 0 0 | 3.7371 | 23.79 | 2 | 111.9 | 7.2 | 19.0 | 5.2 |
| 1 2 2 | 3.6716 | 24.22 | 2 | 167.3 | 15.6 | 14.2 | 2.8 |
| 2 1 2 | 3.5890 | 24.79 | 2 | 135.0 | 9.7 | 12.8 | 2.2 |
| 0 2 −1 | 3.5889 | 24.79 | 2 | 329.0 | 57.5 | 51.8 | 35.5 |
| 2 2 0 | 3.4701 | 25.65 | 2 | 128.7 | 8.2 | 14.3 | 2.5 |
| 1 0 −2 | 3.4391 | 25.89 | 2 | 174.7 | 14.8 | 25.8 | 8.1 |
| 2 2 2 | 3.3304 | 26.75 | 2 | 203.6 | 18.7 | 8.8 | 0.9 |
| 2 0 2 | 3.2668 | 27.28 | 2 | 157.0 | 10.7 | 7.7 | 0.7 |
| 2 0 −1 | 3.1717 | 28.11 | 2 | 291.7 | 34.6 | 27.9 | 8.1 |
| 1 1 3 | 3.1039 | 28.74 | 2 | 233.3 | 21.1 | 22.7 | 5.1 |
| 2 −1 0 | 3.0320 | 29.44 | 2 | 189.2 | 13.2 | 8.3 | 0.7 |
| 2 −1 1 | 3.0066 | 29.69 | 2 | 185.7 | 12.5 | 12.3 | 1.4 |
| −1 2 1 | 3.0035 | 29.72 | 2 | 137.5 | 6.8 | 22.7 | 4.8 |
| 1 −2 1 | 3.0016 | 29.74 | 2 | 164.4 | 9.8 | 19.8 | 3.6 |
| 1 3 0 | 2.9845 | 29.92 | 2 | 102.5 | 3.7 | 42.2 | 16.4 |
| 0 0 3 | 2.9292 | 30.49 | 2 | 192.0 | 12.6 | 10.8 | 1.0 |
| 2 2 −1 | 2.9069 | 30.73 | 2 | 142.3 | 6.8 | 10.5 | 1.0 |
| 2 3 1 | 2.9047 | 30.76 | 2 | 215.0 | 15.5 | 13.8 | 1.7 |
| 2 1 3 | 2.8423 | 31.45 | 2 | 187.6 | 11.3 | 25.8 | 5.6 |
| 1 3 2 | 2.8090 | 31.83 | 2 | 191.0 | 11.4 | 17.9 | 2.6 |
| 3 1 1 | 2.7948 | 32.00 | 2 | 24.2 | 0.2 | 36.2 | 10.7 |
| 0 3 1 | 2.7693 | 32.30 | 2 | 163.4 | 8.1 | 1.3 | 0.0 |
| 2 3 0 | 2.7560 | 32.46 | 2 | 211.2 | 13.3 | 19.4 | 3.0 |
| 2 −1 2 | 2.6883 | 33.30 | 2 | 180.5 | 9.2 | 11.4 | 1.0 |
| 0 1 −3 | 2.6529 | 33.76 | 2 | 225.9 | 14.0 | 18.8 | 2.6 |
| 2 0 3 | 2.6389 | 33.94 | 2 | 173.8 | 8.2 | 21.8 | 3.5 |
| 1 3 −1 | 2.6363 | 33.98 | 2 | 51.9 | 0.7 | 31.4 | 7.2 |
| 1 −1 3 | 2.5893 | 34.61 | 2 | 137.3 | 4.9 | 29.8 | 6.2 |
| −1 2 2 | 2.5852 | 34.67 | 2 | 74.6 | 1.4 | 32.4 | 7.4 |
| 0 2 3 | 2.5712 | 34.87 | 2 | 90.3 | 2.1 | 35.0 | 8.5 |
| 2 1 −2 | 2.5648 | 34.96 | 2 | 164.3 | 6.9 | 17.3 | 2.1 |
| 2 0 −2 | 2.5557 | 35.08 | 2 | 75.3 | 1.4 | 36.2 | 9.0 |
| 1 0 −3 | 2.5260 | 35.51 | 2 | 70.0 | 1.2 | 43.8 | 12.9 |
| 0 3 2 | 2.5158 | 35.66 | 2 | 161.3 | 6.3 | 16.7 | 1.9 |
| −1 1 3 | 2.4167 | 37.17 | 2 | 20.8 | 0.1 | 32.2 | 6.4 |
| 2 −2 0 | 2.3935 | 37.55 | 2 | 112.3 | 2.7 | 35.2 | 7.5 |
| 2 2 −2 | 2.3601 | 38.10 | 2 | 194.4 | 8.0 | 26.6 | 4.2 |
| 3 1 −1 | 2.3566 | 38.16 | 2 | 78.2 | 1.3 | 43.3 | 11.1 |
| 2 −2 1 | 2.3561 | 38.17 | 2 | 151.3 | 4.8 | 48.6 | 13.9 |
| −1 3 1 | 2.2940 | 39.24 | 2 | 106.2 | 2.2 | 54.5 | 16.7 |
| 1 4 1 | 2.2854 | 39.39 | 2 | 186.9 | 6.8 | 32.1 | 5.7 |
| 3 2 −1 | 2.2798 | 39.50 | 2 | 67.9 | 0.9 | 53.0 | 15.6 |
| 2 1 4 | 2.2597 | 39.86 | 2 | 103.1 | 2.0 | 98.1 | 52.4 |
| 0 2 −3 | 2.2575 | 39.90 | 2 | 49.7 | 0.5 | 39.7 | 8.6 |
| 2 2 4 | 2.2312 | 40.39 | 2 | 113.3 | 2.4 | 33.5 | 6.0 |
| 2 4 2 | 2.2305 | 40.41 | 2 | 143.8 | 3.8 | 94.9 | 47.9 |
| 1 3 −2 | 2.2283 | 40.45 | 2 | 142.1 | 3.7 | 47.1 | 11.8 |
| 0 3 −2 | 2.2197 | 40.61 | 2 | 301.3 | 16.6 | 95.7 | 48.2 |
| 0 1 4 | 2.2005 | 40.98 | 2 | 139.6 | 3.5 | 39.6 | 8.1 |
| 2 4 0 | 2.1881 | 41.23 | 2 | 185.0 | 6.1 | 67.2 | 23.1 |
| 3 −1 0 | 2.1836 | 41.31 | 2 | 35.2 | 0.2 | 37.5 | 7.2 |
| 0 3 3 | 2.1744 | 41.50 | 2 | 62.4 | 0.7 | 36.5 | 6.7 |
| 2 −2 2 | 2.1737 | 41.51 | 2 | 87.0 | 1.3 | 50.4 | 12.8 |
| −1 2 3 | 2.1601 | 41.78 | 2 | 260.3 | 11.6 | 57.7 | 16.7 |
| 3 −1 2 | 2.1107 | 42.81 | 2 | 165.0 | 4.4 | 67.7 | 22.0 |
| −1 3 2 | 2.1079 | 42.87 | 2 | 187.6 | 5.7 | 50.2 | 12.1 |
| 4 2 1 | 2.0949 | 43.15 | 2 | 317.5 | 16.1 | 57.2 | 15.5 |
| 3 4 1 | 2.0928 | 43.19 | 2 | 97.9 | 1.5 | 39.9 | 7.5 |
| 4 2 2 | 2.0873 | 43.31 | 2 | 124.7 | 2.5 | 59.5 | 16.6 |
| 3 4 2 | 2.0856 | 43.35 | 2 | 108.0 | 1.8 | 35.6 | 5.9 |
| 2 0 −3 | 2.0730 | 43.63 | 2 | 87.2 | 1.2 | 63.9 | 18.9 |
| 0 2 4 | 2.0654 | 43.80 | 2 | 115.2 | 2.0 | 60.8 | 17.0 |
| 4 1 1 | 2.0652 | 43.80 | 2 | 180.2 | 5.0 | 76.6 | 27.0 |
| 2 3 4 | 2.0651 | 43.80 | 2 | 135.9 | 2.8 | 42.6 | 8.4 |
| 1 −1 4 | 2.0579 | 43.96 | 2 | 134.0 | 2.7 | 37.5 | 6.4 |
| 1 4 −1 | 2.0572 | 43.98 | 2 | 83.8 | 1.1 | 40.8 | 7.6 |
| 3 2 4 | 2.0507 | 44.13 | 2 | 166.7 | 4.2 | 55.7 | 14.1 |
| −2 2 2 | 2.0367 | 44.44 | 2 | 164.3 | 4.0 | 59.5 | 15.9 |
| −3 1 1 | 2.0362 | 44.46 | 2 | 178.7 | 4.8 | 42.5 | 8.1 |
| 3 1 4 | 2.0236 | 44.75 | 2 | 87.8 | 1.1 | 41.5 | 7.6 |
| 1 3 4 | 2.0211 | 44.81 | 2 | 156.0 | 3.6 | 42.9 | 8.2 |
| 3 1 −2 | 2.0206 | 44.82 | 2 | 185.3 | 5.0 | 48.7 | 10.5 |
| 4 3 2 | 2.0090 | 45.09 | 2 | 29.2 | 0.1 | 40.1 | 7.1 |
| 2 4 −1 | 1.9934 | 45.46 | 2 | 155.4 | 3.4 | 41.1 | 7.3 |
| 3 4 0 | 1.9896 | 45.56 | 2 | 174.9 | 4.3 | 48.0 | 9.9 |
| 0 4 −1 | 1.9737 | 45.94 | 2 | 161.3 | 3.6 | 46.2 | 9.1 |
| 4 2 3 | 1.9723 | 45.98 | 2 | 108.6 | 1.6 | 40.0 | 6.8 |
| 3 4 3 | 1.9711 | 46.01 | 2 | 140.2 | 2.7 | 54.8 | 12.7 |
| −1 1 4 | 1.9406 | 46.77 | 2 | 314.6 | 13.2 | 87.2 | 31.3 |
| 2 −2 3 | 1.9280 | 47.10 | 2 | 192.9 | 4.9 | 46.6 | 8.8 |
| 2 −1 4 | 1.9189 | 47.33 | 2 | 229.7 | 6.8 | 42.8 | 7.4 |
| 4 3 3 | 1.9189 | 47.33 | 2 | 232.0 | 7.0 | 59.2 | 14.1 |
| 1 1 −4 | 1.9151 | 47.43 | 2 | 134.9 | 2.3 | 42.1 | 7.1 |
| 4 3 0 | 1.8971 | 47.91 | 2 | 226.1 | 6.4 | 45.1 | 8.0 |
| 4 0 2 | 1.8938 | 48.00 | 2 | 314.5 | 12.4 | 83.2 | 27.3 |
| 0 3 −3 | 1.8933 | 48.01 | 2 | 57.4 | 0.4 | 39.4 | 6.1 |
| 3 0 4 | 1.8925 | 48.04 | 2 | 122.4 | 1.9 | 43.5 | 7.4 |
| −2 3 1 | 1.8716 | 48.61 | 2 | 96.0 | 1.1 | 62.7 | 15.1 |
| −1 3 3 | 1.8699 | 48.65 | 2 | 214.7 | 5.6 | 47.3 | 8.6 |
| 3 −2 0 | 1.8669 | 48.74 | 2 | 174.5 | 3.7 | 42.2 | 6.8 |
| 0 3 4 | 1.8540 | 49.10 | 2 | 66.2 | 0.5 | 46.2 | 8.1 |
| 2 5 1 | 1.8441 | 49.38 | 2 | 56.5 | 0.4 | 48.1 | 8.7 |
| 0 2 −4 | 1.8431 | 49.41 | 2 | 235.4 | 6.5 | 65.8 | 16.2 |
| 2 2 5 | 1.8409 | 49.47 | 2 | 139.7 | 2.3 | 45.7 | 7.8 |
| −3 1 2 | 1.8301 | 49.78 | 2 | 192.5 | 4.3 | 59.7 | 13.2 |
| 0 4 3 | 1.8247 | 49.94 | 2 | 66.6 | 0.5 | 40.1 | 5.9 |
| 4 4 1 | 1.8244 | 49.95 | 2 | 184.3 | 3.9 | 47.7 | 8.4 |
| 4 1 −1 | 1.8216 | 50.03 | 2 | 231.6 | 6.1 | 31.2 | 3.6 |
| 1 2 5 | 1.8216 | 50.03 | 2 | 238.4 | 6.5 | 45.9 | 7.7 |
| 3 4 −1 | 1.8172 | 50.16 | 2 | 132.6 | 2.0 | 61.1 | 13.7 |
| 3 3 −2 | 1.8087 | 50.41 | 2 | 157.4 | 2.8 | 52.8 | 10.1 |
| 0 4 −2 | 1.7945 | 50.84 | 2 | 121.3 | 1.6 | 48.8 | 8.5 |
| 3 4 4 | 1.7938 | 50.86 | 2 | 248.8 | 6.8 | 44.2 | 7.0 |
| 2 5 0 | 1.7826 | 51.20 | 2 | 228.9 | 5.7 | 59.9 | 12.7 |
| 1 5 0 | 1.7729 | 51.51 | 2 | 208.1 | 4.6 | 44.9 | 7.1 |
| 1 4 4 | 1.7720 | 51.53 | 2 | 193.8 | 4.0 | 50.4 | 8.9 |
| −1 4 2 | 1.7432 | 52.45 | 2 | 256.1 | 6.7 | 67.5 | 15.5 |
| 4 4 0 | 1.7350 | 52.71 | 2 | 205.4 | 4.3 | 59.0 | 11.7 |
| 3 −1 4 | 1.7079 | 53.62 | 2 | 160.3 | 2.5 | 52.8 | 9.1 |
| 2 1 −4 | 1.7035 | 53.77 | 2 | 139.5 | 1.9 | 43.5 | 6.2 |
| 4 −1 2 | 1.6992 | 53.92 | 2 | 112.5 | 1.2 | 50.7 | 8.3 |
| 4 −1 0 | 1.6989 | 53.93 | 2 | 219.3 | 4.6 | 58.6 | 11.1 |
| 0 5 1 | 1.6863 | 54.36 | 2 | 204.8 | 4.0 | 64.1 | 13.2 |
| 5 2 3 | 1.6373 | 56.13 | 2 | 40.8 | 0.1 | 57.2 | 10.0 |
| 0 3 −4 | 1.6204 | 56.77 | 2 | 162.2 | 2.3 | 64.5 | 12.5 |
| 4 4 −1 | 1.6016 | 57.49 | 2 | 170.7 | 2.4 | 64.6 | 12.2 |
| 1 1 −5 | 1.5804 | 58.34 | 2 | 229.2 | 4.2 | 83.0 | 19.7 |
| 1 4 5 | 1.5568 | 59.31 | 2 | 233.4 | 4.2 | 53.4 | 8.0 |
| 5 3 4 | 1.5460 | 59.77 | 2 | 230.0 | 4.0 | 59.6 | 9.8 |
| −1 5 1 | 1.5176 | 61.00 | 2 | 232.8 | 3.9 | 53.9 | 7.8 |
| 4 −2 3 | 1.4358 | 64.89 | 2 | 167.7 | 1.8 | 84.6 | 17.5 |
| −1 3 5 | 1.4351 | 64.93 | 2 | 202.5 | 2.6 | 55.7 | 7.6 |
| 5 0 −1 | 1.4176 | 65.83 | 2 | 57.2 | 0.2 | 50.2 | 6.1 |
| 6 3 2 | 1.4038 | 66.56 | 2 | 225.4 | 3.1 | 56.7 | 7.6 |
| 4 6 0 | 1.3780 | 67.97 | 2 | 150.2 | 1.3 | 69.0 | 10.9 |
| 0 3 6 | 1.3769 | 68.03 | 2 | 111.1 | 0.7 | 62.1 | 8.8 |
| 4 4 6 | 1.3733 | 68.24 | 2 | 71.9 | 0.3 | 52.4 | 6.3 |
| 4 −1 5 | 1.3603 | 68.98 | 2 | 141.5 | 1.1 | 63.3 | 9.0 |

### Limits

As a test, six supercells were drawn from the harmonic phonons' own distribution of displacements, with zero-point motion. This is the rms force that the harmonic constants miss in them, as a share of the whole, at the first of 100, 300 and 600 K where it passes 40%. The test's supercell is smaller than the phonons', and has harmonic constants of its own. A large share need not shift an element's mean frequency much.

| T (K) | All atoms of S8 | F | Ge | Sb | Bi |
| --- | --- | --- | --- | --- | --- |
| 600 | 48% | 53% | 38% | 40% | 48% |

Texture, absorption, anomalous scattering and diffuse scattering are left out. With the force constants interpolated between the supercell's own wave vectors, S8 has imaginary modes down to 0.24i THz, which are left out of any sum that meets them. At q = (0, 1/8, 1/8) in the conventional cell's reciprocal axes, interpolation gives 0.24i THz, and a supercell that holds that wave vector gives 0.25 THz. So that mode is an artefact of the interpolation. In S8 48% of the rms force at 600 K isn't harmonic, so its values at that temperature and above are rough. No separate long-range electric term is added to the phonons, so the splitting of longitudinal from transverse optical modes is missing at Γ and rough near it.

## Local structure and the atoms' vibrations of polymorph S8

The phonons here are calculated in the learned interatomic potential that was used for the structure search.

Total scattering and X-ray absorption fine structure see distances between atoms, blurred by vibration. Neighbours tend to move together, so the blur is less than their separate motions would give. For two atoms joined by the unit vector d, the mean square relative displacement is σ² = d·U₁·d + d·U₂·d − 2⟨(d·u₁)(d·u₂)⟩, where U is an atom's own mean square displacement and the last term is summed over all the phonons with their phases.

### Polymorph S8

The phonons are the learned potential's, from a supercell of 2840 atoms and a mesh of 8×8×6 wave vectors. Distances are those of its static structure, with no thermal expansion.

#### Near contacts

Each row is a set of contacts that symmetry makes equal, in the first shell of its two elements. Two elements are listed if their shortest distance is within 1.25 times the larger of their nearest-neighbour distances. A shell ends at the widest gap in their distances that begins within 1.35 times the shortest. σ² is in Å². The last column is the share of the two atoms' separate motion at 300 K that their moving together removes.

| Pair | Length (Å) | In the primitive cell | σ² at 20 K | σ² at 100 K | σ² at 200 K | σ² at 300 K | σ² at 450 K | σ² at 600 K | Correlation |
| --- | --- | --- | --- | --- | --- | --- | --- | --- | --- |
| Ge–F | 1.702 | 1 | 0.0015 | 0.0015 | 0.0016 | 0.0016 | 0.0019 | 0.0022 | 94% |
| Ge–F | 1.720 | 1 | 0.0016 | 0.0016 | 0.0016 | 0.0018 | 0.0020 | 0.0024 | 95% |
| Ge–F | 1.765 | 1 | 0.0019 | 0.0019 | 0.0021 | 0.0024 | 0.0029 | 0.0036 | 91% |
| Ge–F | 1.766 | 1 | 0.0019 | 0.0019 | 0.0020 | 0.0023 | 0.0028 | 0.0034 | 93% |
| Ge–F | 1.778 | 1 | 0.0020 | 0.0020 | 0.0021 | 0.0024 | 0.0030 | 0.0036 | 91% |
| Ge–F | 1.796 | 1 | 0.0020 | 0.0021 | 0.0023 | 0.0026 | 0.0032 | 0.0040 | 92% |
| Ge–F | 1.798 | 1 | 0.0021 | 0.0022 | 0.0024 | 0.0027 | 0.0035 | 0.0043 | 92% |
| Ge–F | 1.812 | 1 | 0.0021 | 0.0022 | 0.0024 | 0.0028 | 0.0035 | 0.0044 | 91% |
| Ge–F | 1.820 | 1 | 0.0023 | 0.0024 | 0.0027 | 0.0032 | 0.0042 | 0.0053 | 91% |
| Ge–F | 1.858 | 1 | 0.0026 | 0.0027 | 0.0032 | 0.0039 | 0.0051 | 0.0065 | 88% |
| Ge–F | 1.865 | 1 | 0.0026 | 0.0028 | 0.0032 | 0.0040 | 0.0053 | 0.0067 | 86% |
| Ge–F | 1.914 | 1 | 0.0031 | 0.0033 | 0.0041 | 0.0053 | 0.0072 | 0.0093 | 81% |
| Sb–F | 1.832 | 1 | 0.0014 | 0.0014 | 0.0014 | 0.0015 | 0.0017 | 0.0020 | 95% |
| Sb–F | 1.836 | 1 | 0.0014 | 0.0014 | 0.0015 | 0.0015 | 0.0018 | 0.0021 | 97% |
| Sb–F | 1.837 | 1 | 0.0014 | 0.0014 | 0.0015 | 0.0015 | 0.0018 | 0.0021 | 97% |
| Sb–F | 1.840 | 1 | 0.0014 | 0.0014 | 0.0015 | 0.0015 | 0.0018 | 0.0021 | 95% |
| Sb–F | 1.841 | 1 | 0.0014 | 0.0015 | 0.0015 | 0.0016 | 0.0018 | 0.0021 | 95% |
| Sb–F | 1.843 | 1 | 0.0015 | 0.0015 | 0.0015 | 0.0016 | 0.0018 | 0.0021 | 95% |
| Sb–F | 1.871 | 1 | 0.0016 | 0.0016 | 0.0017 | 0.0018 | 0.0021 | 0.0026 | 94% |
| Sb–F | 1.879 | 1 | 0.0016 | 0.0016 | 0.0017 | 0.0018 | 0.0022 | 0.0027 | 94% |
| Sb–F | 1.879 | 1 | 0.0016 | 0.0017 | 0.0017 | 0.0019 | 0.0022 | 0.0027 | 94% |
| Sb–F | 1.895 | 1 | 0.0017 | 0.0017 | 0.0018 | 0.0020 | 0.0024 | 0.0030 | 94% |
| Sb–F | 1.900 | 1 | 0.0018 | 0.0018 | 0.0019 | 0.0021 | 0.0025 | 0.0031 | 94% |
| Sb–F | 1.904 | 1 | 0.0018 | 0.0018 | 0.0019 | 0.0021 | 0.0026 | 0.0031 | 92% |
| Sb–F | 1.913 | 1 | 0.0018 | 0.0018 | 0.0019 | 0.0022 | 0.0027 | 0.0033 | 93% |
| Sb–F | 1.917 | 1 | 0.0018 | 0.0019 | 0.0020 | 0.0022 | 0.0027 | 0.0033 | 92% |
| Sb–F | 1.917 | 1 | 0.0018 | 0.0019 | 0.0020 | 0.0022 | 0.0028 | 0.0034 | 93% |
| Sb–F | 1.926 | 1 | 0.0019 | 0.0019 | 0.0020 | 0.0023 | 0.0029 | 0.0035 | 92% |
| Sb–F | 1.931 | 1 | 0.0019 | 0.0020 | 0.0021 | 0.0024 | 0.0030 | 0.0037 | 92% |
| Sb–F | 1.937 | 1 | 0.0019 | 0.0020 | 0.0021 | 0.0024 | 0.0030 | 0.0037 | 91% |
| Bi–F | 2.174 | 1 | 0.0029 | 0.0032 | 0.0041 | 0.0054 | 0.0075 | 0.0097 | 76% |
| Bi–F | 2.191 | 1 | 0.0028 | 0.0031 | 0.0040 | 0.0051 | 0.0071 | 0.0092 | 78% |
| Bi–F | 2.191 | 1 | 0.0029 | 0.0032 | 0.0041 | 0.0054 | 0.0074 | 0.0096 | 82% |
| Bi–F | 2.192 | 1 | 0.0029 | 0.0032 | 0.0041 | 0.0054 | 0.0075 | 0.0097 | 77% |
| Bi–F | 2.240 | 1 | 0.0032 | 0.0036 | 0.0049 | 0.0065 | 0.0091 | 0.0119 | 76% |
| Bi–F | 2.247 | 1 | 0.0032 | 0.0037 | 0.0051 | 0.0068 | 0.0095 | 0.0124 | 78% |
| Bi–F | 2.281 | 1 | 0.0035 | 0.0041 | 0.0057 | 0.0078 | 0.0110 | 0.0144 | 66% |
| Bi–F | 2.317 | 1 | 0.0035 | 0.0041 | 0.0059 | 0.0080 | 0.0113 | 0.0148 | 71% |
| Bi–F | 2.321 | 1 | 0.0032 | 0.0040 | 0.0058 | 0.0079 | 0.0113 | 0.0148 | 73% |
| Bi–F | 2.356 | 1 | 0.0032 | 0.0040 | 0.0058 | 0.0079 | 0.0113 | 0.0148 | 71% |
| Bi–F | 2.359 | 1 | 0.0036 | 0.0043 | 0.0060 | 0.0082 | 0.0117 | 0.0153 | 71% |
| Bi–F | 2.369 | 1 | 0.0034 | 0.0046 | 0.0071 | 0.0099 | 0.0143 | 0.0188 | 70% |
| Bi–F | 2.381 | 1 | 0.0033 | 0.0044 | 0.0066 | 0.0092 | 0.0132 | 0.0173 | 64% |
| Bi–F | 2.394 | 1 | 0.0044 | 0.0057 | 0.0089 | 0.0124 | 0.0180 | 0.0237 | 63% |
| Bi–F | 2.402 | 1 | 0.0043 | 0.0055 | 0.0083 | 0.0116 | 0.0167 | 0.0220 | 62% |
| Bi–F | 2.414 | 1 | 0.0035 | 0.0045 | 0.0067 | 0.0093 | 0.0133 | 0.0175 | 62% |
| Bi–F | 2.428 | 1 | 0.0035 | 0.0048 | 0.0074 | 0.0103 | 0.0148 | 0.0195 | 61% |
| Bi–F | 2.436 | 1 | 0.0035 | 0.0048 | 0.0075 | 0.0105 | 0.0151 | 0.0199 | 65% |
| Bi–F | 2.480 | 1 | 0.0035 | 0.0052 | 0.0084 | 0.0118 | 0.0172 | 0.0226 | 56% |
| Bi–F | 2.509 | 1 | 0.0036 | 0.0053 | 0.0084 | 0.0119 | 0.0172 | 0.0227 | 59% |
| Bi–F | 2.572 | 1 | 0.0037 | 0.0057 | 0.0094 | 0.0134 | 0.0195 | 0.0258 | 55% |
| Bi–F | 2.581 | 1 | 0.0038 | 0.0063 | 0.0107 | 0.0153 | 0.0223 | 0.0295 | 50% |
| Bi–F | 2.599 | 1 | 0.0034 | 0.0059 | 0.0100 | 0.0142 | 0.0208 | 0.0274 | 48% |
| Bi–F | 2.620 | 1 | 0.0068 | 0.0111 | 0.0194 | 0.0281 | 0.0416 | 0.0551 | 32% |
| Bi–F | 2.679 | 1 | 0.0037 | 0.0068 | 0.0118 | 0.0170 | 0.0249 | 0.0329 | 36% |
| Bi–F | 2.738 | 1 | 0.0036 | 0.0066 | 0.0114 | 0.0163 | 0.0239 | 0.0316 | 42% |

Where a shell is narrow, a measurement sees its thermal σ² and the static variance of its lengths added together. By kind, and split at any gap of over 0.2 Å, these are:

| Pair | Contacts in the primitive cell | Mean length (Å) | Static variance (Å²) | Thermal σ² at 20 K (Å²) | At 300 K | Range of lengths (Å) | Range of σ² at 300 K |
| --- | --- | --- | --- | --- | --- | --- | --- |
| Ge–F | 12 | 1.799 | 0.0033 | 0.0021 | 0.0029 | 1.702 to 1.914 | 0.0016 to 0.0053 |
| Sb–F | 18 | 1.883 | 0.0013 | 0.0017 | 0.0019 | 1.832 to 1.937 | 0.0015 to 0.0024 |
| Bi–F | 26 | 2.403 | 0.0241 | 0.0036 | 0.0106 | 2.174 to 2.738 | 0.0051 to 0.0281 |

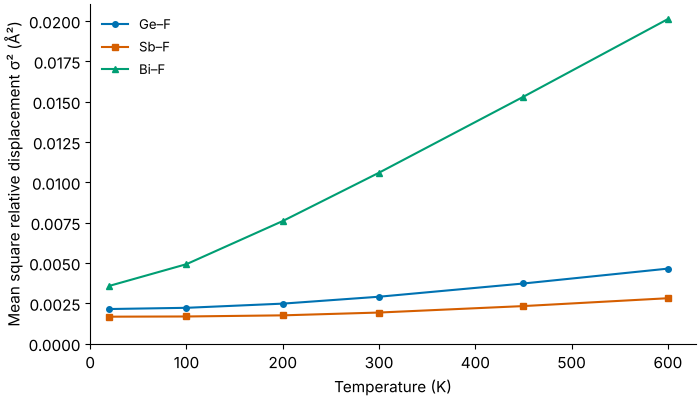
The mean σ² of each kind of near contact in S8. A stiff bond has a small value that rises slowly.

#### Pair distribution

Every pair within 13.5 Å adds a Gaussian of variance σ² at its distance. With ρᵢⱼ(r) the pairs of two elements per Å and per atom, each counted from both of its atoms, ρ the atoms per Å³ and w an element's weight, G(r) = Σ wᵢ·wⱼ·ρᵢⱼ(r)/(⟨w⟩²·r) − 4πr·ρ. Here ρ = 1/15.484. For X-rays w is taken as the atomic number, and for neutrons it is the natural element's scattering length in pymatgen's table. At 300 K, in 1/Å²:

| r (Å) | X-rays | neutrons |
| --- | --- | --- |
| 1.20 | −0.97 | −0.97 |
| 1.30 | −1.06 | −1.06 |
| 1.40 | −1.14 | −1.14 |
| 1.50 | −1.22 | −1.22 |
| 1.60 | −1.28 | −1.27 |
| 1.70 | −0.61 | −0.17 |
| 1.80 | 1.64 | 1.90 |
| 1.90 | 2.77 | 1.84 |
| 2.00 | −0.94 | −1.09 |
| 2.10 | −0.98 | −1.23 |
| 2.20 | 0.27 | −0.44 |
| 2.30 | 0.68 | 0.05 |
| 2.40 | 0.71 | 0.75 |
| 2.50 | 0.33 | 1.71 |
| 2.60 | 0.00 | 2.70 |
| 2.70 | −0.53 | 2.24 |
| 2.80 | −1.25 | 0.70 |
| 2.90 | −1.75 | −0.35 |
| 3.00 | −1.99 | −0.82 |
| 3.10 | −2.11 | −1.10 |
| 3.20 | −1.97 | −1.27 |
| 3.30 | −0.42 | −1.01 |
| 3.40 | 0.00 | −0.92 |
| 3.50 | −1.46 | −1.04 |
| 3.60 | −1.08 | −0.75 |
| 3.70 | 0.18 | −0.47 |
| 3.80 | −1.10 | −0.63 |
| 3.90 | −0.60 | −0.69 |
| 4.00 | 1.09 | −0.34 |
| 4.10 | 2.17 | −0.09 |
| 4.20 | 1.73 | −0.04 |
| 4.30 | 1.52 | 0.14 |
| 4.40 | 1.67 | 0.42 |
| 4.50 | 1.49 | 0.67 |
| 4.60 | 1.02 | 0.86 |
| 4.70 | 0.50 | 0.90 |
| 4.80 | 0.06 | 0.82 |
| 4.90 | −0.26 | 0.64 |
| 5.00 | −0.41 | 0.38 |
| 5.10 | −0.45 | 0.14 |
| 5.20 | −0.64 | −0.02 |
| 5.30 | −0.73 | −0.08 |
| 5.40 | −0.62 | −0.14 |
| 5.50 | −0.53 | −0.23 |
| 5.60 | −0.47 | −0.23 |
| 5.70 | −0.38 | −0.13 |
| 5.80 | −0.14 | 0.00 |
| 5.90 | 0.11 | 0.03 |
| 6.00 | 0.20 | −0.04 |
| 6.10 | 0.02 | −0.15 |
| 6.20 | −0.20 | −0.26 |
| 6.30 | −0.05 | −0.32 |
| 6.40 | 0.19 | −0.32 |
| 6.50 | 0.11 | −0.30 |
| 6.60 | −0.29 | −0.29 |
| 6.70 | −0.62 | −0.21 |
| 6.80 | −0.65 | 0.00 |
| 6.90 | −0.55 | 0.21 |
| 7.00 | −0.29 | 0.34 |
| 7.10 | 0.21 | 0.37 |
| 7.20 | 0.47 | 0.26 |
| 7.30 | 0.01 | 0.03 |
| 7.40 | −0.72 | −0.21 |
| 7.50 | −0.85 | −0.35 |
| 7.60 | −0.48 | −0.40 |
| 7.70 | −0.17 | −0.43 |
| 7.80 | −0.20 | −0.45 |
| 7.90 | −0.53 | −0.43 |
| 8.00 | −0.73 | −0.36 |

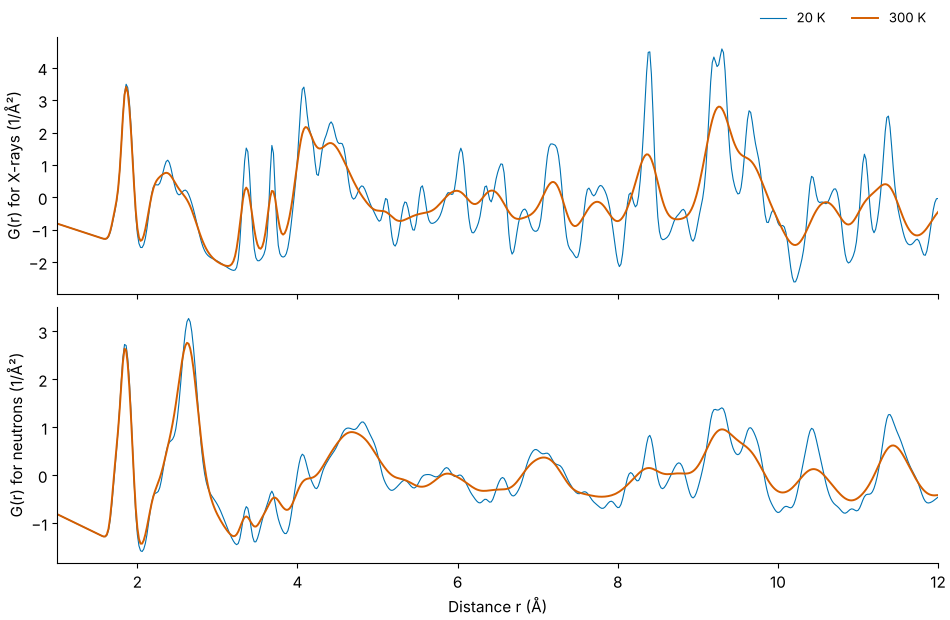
The reduced pair distribution function of S8 at 20 and 300 K, weighted for X-rays and for neutrons. The peaks' widths come from harmonic vibration alone, with no instrument's blur.

#### Kinetic energies and isotopes

An atom's kinetic energy K is half of its share of every mode's energy, and its mean force constant is its mass times its mean square angular frequency. K exceeds the classical 3kT/2 by an amount that, when hot, goes as the force constant over the mass, so among one element's sites the stiffest draws the heavy isotopes most. Modes too soft to count elsewhere are given their classical energy here. For a nominal isotope one unit heavier than the element's mean mass m, whether or not it has one, ln β = (K/kT − 3/2)/(m + 1), to first order in the mass. For the first site below at 300 K that is (48.839/25.852 − 1.5)/(19.00 + 1) = 19.46×10⁻³. Between two phases at equilibrium the difference of their 1000 ln β is the vibrational part of the fractionation, per thousand. In the heaviest elements the nucleus's size matters more.

| Element | Atoms | Nearest neighbour (Å) | K at 20 K (meV) | K at 300 K | K at 600 K | Force constant (N/m) | 1000 ln β at 300 K | At 600 K |
| --- | --- | --- | --- | --- | --- | --- | --- | --- |
| F | 1 | 1.765 | 30.577 | 48.839 | 82.987 | 168 | 19.46 | 5.25 |
| F | 1 | 1.904 | 28.537 | 47.732 | 82.364 | 149 | 17.32 | 4.65 |
| F | 1 | 1.798 | 30.951 | 48.382 | 82.676 | 158 | 18.58 | 4.95 |
| F | 1 | 1.937 | 29.941 | 47.884 | 82.400 | 149 | 17.61 | 4.68 |
| F | 1 | 1.900 | 29.104 | 48.033 | 82.533 | 154 | 17.90 | 4.81 |
| F | 1 | 1.913 | 28.122 | 47.552 | 82.259 | 145 | 16.97 | 4.55 |
| F | 1 | 1.917 | 29.200 | 47.847 | 82.404 | 150 | 17.54 | 4.69 |
| F | 1 | 1.879 | 29.447 | 48.649 | 82.919 | 167 | 19.09 | 5.19 |
| F | 1 | 1.917 | 30.837 | 48.368 | 82.676 | 158 | 18.55 | 4.95 |
| F | 1 | 1.778 | 31.662 | 48.962 | 83.019 | 169 | 19.70 | 5.28 |
| F | 1 | 1.926 | 29.956 | 48.105 | 82.537 | 154 | 18.04 | 4.82 |
| F | 1 | 2.191 | 27.179 | 45.952 | 81.295 | 114 | 13.88 | 3.62 |
| F | 1 | 1.865 | 30.651 | 47.831 | 82.325 | 146 | 17.51 | 4.61 |
| F | 1 | 1.720 | 31.775 | 50.134 | 83.804 | 195 | 21.97 | 6.04 |
| F | 1 | 1.841 | 30.223 | 49.850 | 83.683 | 192 | 21.42 | 5.93 |
| F | 1 | 1.871 | 30.054 | 48.852 | 83.035 | 170 | 19.49 | 5.30 |
| F | 1 | 2.174 | 27.109 | 45.687 | 81.145 | 110 | 13.36 | 3.47 |
| F | 1 | 1.796 | 32.060 | 48.938 | 82.976 | 167 | 19.65 | 5.24 |
| F | 1 | 1.820 | 30.409 | 48.026 | 82.463 | 151 | 17.89 | 4.75 |
| F | 1 | 1.931 | 28.204 | 47.251 | 82.068 | 139 | 16.39 | 4.36 |
| F | 1 | 1.879 | 29.895 | 48.708 | 82.938 | 167 | 19.21 | 5.21 |
| F | 1 | 1.702 | 31.903 | 50.468 | 84.043 | 204 | 22.61 | 6.27 |
| F | 1 | 1.843 | 30.239 | 49.840 | 83.671 | 192 | 21.40 | 5.91 |
| F | 1 | 1.812 | 33.257 | 49.378 | 83.200 | 174 | 20.50 | 5.46 |
| F | 1 | 1.837 | 31.232 | 50.377 | 83.988 | 202 | 22.43 | 6.22 |
| F | 1 | 1.914 | 31.263 | 47.915 | 82.358 | 147 | 17.67 | 4.64 |
| F | 1 | 1.832 | 30.808 | 50.205 | 83.910 | 200 | 22.10 | 6.14 |
| F | 1 | 1.766 | 29.916 | 48.420 | 82.751 | 161 | 18.65 | 5.02 |
| F | 1 | 1.895 | 29.256 | 48.202 | 82.634 | 157 | 18.23 | 4.91 |
| F | 1 | 1.840 | 30.444 | 49.953 | 83.744 | 194 | 21.61 | 5.99 |
| F | 1 | 1.836 | 31.370 | 50.277 | 83.922 | 200 | 22.24 | 6.16 |
| F | 1 | 1.858 | 31.450 | 48.234 | 82.546 | 153 | 18.29 | 4.83 |
| Ge | 1 | 1.720 | 28.991 | 48.568 | 82.864 | 630 | 5.14 | 1.39 |
| Ge | 1 | 1.702 | 28.790 | 48.441 | 82.798 | 623 | 5.08 | 1.38 |
| Sb | 1 | 1.841 | 23.671 | 46.612 | 81.839 | 856 | 2.47 | 0.67 |
| Sb | 1 | 1.836 | 23.702 | 46.594 | 81.835 | 856 | 2.46 | 0.67 |
| Sb | 1 | 1.832 | 23.885 | 46.650 | 81.866 | 862 | 2.48 | 0.68 |
| Bi | 1 | 2.191 | 9.996 | 40.008 | 78.184 | 210 | 0.23 | 0.06 |
| Bi | 1 | 2.191 | 9.925 | 40.049 | 78.208 | 218 | 0.23 | 0.06 |
| Bi | 1 | 2.174 | 10.034 | 40.057 | 78.211 | 219 | 0.24 | 0.06 |

### Limits

As a test, six supercells were drawn from the harmonic phonons' own distribution of displacements, with zero-point motion. This is the rms force that the harmonic constants miss in them, as a share of the whole, at the first of 100, 300 and 600 K where it passes 40%. The test's supercell is smaller than the phonons', and has harmonic constants of its own. A large share need not shift an element's mean frequency much.

| T (K) | All atoms of S8 | F | Ge | Sb | Bi |
| --- | --- | --- | --- | --- | --- |
| 600 | 48% | 53% | 38% | 40% | 48% |

The motion is harmonic, so the peaks are symmetric. These values have no error bar of their own. With the force constants interpolated between the supercell's own wave vectors, S8 has imaginary modes down to 0.24i THz, which are left out of any sum that meets them. At q = (0, 1/8, 1/8) in the conventional cell's reciprocal axes, interpolation gives 0.24i THz, and a supercell that holds that wave vector gives 0.25 THz. So that mode is an artefact of the interpolation. In S8 48% of the rms force at 600 K isn't harmonic, so its values at that temperature and above are rough. No separate long-range electric term is added to the phonons, so the splitting of longitudinal from transverse optical modes is missing at Γ and rough near it.
